# Simulated properties of BaSrV3PbO9, polymorph F1 (part 1 of 3)

The nominal charges in BaSrV3PbO9 are Ba +2, Sr +2, V +4, Pb +2 and O -2. A structure search gave the polymorphs and their orderings their names. “The learned potential” is the interatomic potential of that search. Our DFT code, like VASP, is a plane-wave DFT code. These logs supplement a report on the compound, whose other calculations supply the inputs that aren't derived here.

F1-79, an ordering of polymorph F1, as relaxed in r²SCAN+rVV10 with no U, in fractional coordinates:
P4mm; a 5.487, b 5.487, c 23.174, α 90.0, β 90.0, γ 90.0
Ba 1b 0.500 0.500 0.584
Ba 1b 0.500 0.500 0.918
Ba 1a 0.000 0.000 0.584
Ba 1a 0.000 0.000 0.414
Sr 1b 0.500 0.500 0.084
Sr 1b 0.500 0.500 0.248
Sr 1a 0.000 0.000 0.752
Sr 1a 0.000 0.000 0.084
V 2c 0.500 0.000 0.330
V 2c 0.500 0.000 0.499
V 2c 0.500 0.000 0.670
V 2c 0.000 0.500 0.834
V 2c 0.000 0.500 0.002
V 2c 0.000 0.500 0.166
Pb 1b 0.500 0.500 0.751
Pb 1b 0.500 0.500 0.415
Pb 1a 0.000 0.000 0.918
Pb 1a 0.000 0.000 0.248
O 4d 0.748 0.748 0.329
O 2c 0.000 0.500 0.247
O 4d 0.751 0.249 0.671
O 4d 0.749 0.749 0.499
O 2c 0.000 0.500 0.414
O 4d 0.753 0.247 0.834
O 2c 0.000 0.500 0.585
O 4d 0.751 0.249 0.003
O 2c 0.000 0.500 0.752
O 4d 0.749 0.251 0.165
O 2c 0.000 0.500 0.918
O 2c 0.000 0.500 0.084
Ba has 12 O at 2.74–2.79 Å; Sr has 12 O at 2.68–2.74 Å; V has 6 O at 1.88–2.00 Å; Pb has 12 O at 2.69–2.77 Å.
By those neighbours, the Ba polyhedra share corners and faces with one another and form sheets; the Sr polyhedra share corners and faces with one another and form sheets; the V polyhedra share corners with one another and form a three-dimensional network; the Pb polyhedra share corners with one another and form sheets. All the bonds between cations and anions together form a three-dimensional network.

F1-491, an ordering of polymorph F1, as relaxed in r²SCAN+rVV10 with no U, in fractional coordinates:
P4mm; a 5.486, b 5.486, c 23.184, α 90.0, β 90.0, γ 90.0
Ba 1b 0.500 0.500 0.582
Ba 1b 0.500 0.500 0.750
Ba 1b 0.500 0.500 0.084
Ba 1a 0.000 0.000 0.083
Sr 1b 0.500 0.500 0.916
Sr 1b 0.500 0.500 0.416
Sr 1a 0.000 0.000 0.750
Sr 1a 0.000 0.000 0.417
V 2c 0.500 0.000 0.335
V 2c 0.500 0.000 0.498
V 2c 0.500 0.000 0.667
V 2c 0.000 0.500 0.834
V 2c 0.000 0.500 0.998
V 2c 0.000 0.500 0.169
Pb 1b 0.500 0.500 0.251
Pb 1a 0.000 0.000 0.583
Pb 1a 0.000 0.000 0.915
Pb 1a 0.000 0.000 0.251
O 4d 0.750 0.750 0.336
O 2c 0.000 0.500 0.253
O 4d 0.754 0.246 0.667
O 4d 0.751 0.751 0.497
O 2c 0.000 0.500 0.416
O 4d 0.751 0.249 0.834
O 2c 0.000 0.500 0.582
O 4d 0.749 0.251 0.997
O 2c 0.000 0.500 0.751
O 4d 0.750 0.250 0.170
O 2c 0.000 0.500 0.915
O 2c 0.000 0.500 0.083
Ba has 12 O at 2.74–2.79 Å; Sr has 12 O at 2.68–2.74 Å; V has 6 O at 1.89–1.98 Å; Pb has 12 O at 2.70–2.79 Å.
By those neighbours, the Ba polyhedra share corners and faces with one another and form sheets; the Sr polyhedra share corners and faces with one another and form sheets; the V polyhedra share corners with one another and form a three-dimensional network; the Pb polyhedra share corners and faces with one another and form sheets. All the bonds between cations and anions together form a three-dimensional network.

A calculation below may use another cell or other axes, or relax the structure again.

## Charges and bonding of BaSrV3PbO9 in polymorph F1

Values are weighted means over 3 orderings of this polymorph, ordering F1-79 (P4mm) (63%), ordering F1-491 (P4mm) (17%) and ordering F1-131 (P4/mmm) (9%), which together stand for 89% of its weight at 300 K. Each one's share includes the orderings that it stands for, which have no DFT of their own. Their spin orders differ, so the means and the spread mix the effect of that with the effect of the atoms' order.

Bader's analysis divides space at the surfaces across which the electron density has no gradient, so that each nucleus has a basin. The basins were found in the density of all electrons, rebuilt from the projector-augmented waves, with the weights of Yu and Trinkle in critic2. The smooth valence density was then added up in them, since a grid can't resolve the cusps at the nuclei.

### Ordering F1-79 (P4mm)

The cell has 60 atoms, and these vectors in Å, which fix the axes x, y and z and all fractional coordinates: a₁ = (5.4869, 0.0000, 0.0000); a₂ = (0.0000, 5.4869, 0.0000); a₃ = (0.0000, 0.0000, 23.1741). The density is that of r²SCAN+rVV10 in VASP at 600 eV, on a 4×4×1 mesh of k-points, and is tabulated on a grid of 80×80×360 points. A Hubbard U − J of 1.6 eV on the d shell of V is added, as calculated in VASP for this composition, chosen within the range tried to match HSE06's moment, and the structure is kept as it was relaxed, without a U and with the relaxation's own spins. That relaxation ended with no gap. The spins are in the lowest collinear order that was found for a cell of 60 atoms, with opposed sublattices.

```
       N       E                     dE             d eps       ncg     rms          rms(c)
DAV:   1     0.164572803671E+05    0.16457E+05   -0.20912E+05 13430   0.259E+03
DAV:   2     0.404806129427E+04   -0.12409E+05   -0.11930E+05 16320   0.132E+03
DAV:   3     0.268079810985E+03   -0.37800E+04   -0.35428E+04 22520   0.836E+02
DAV:   4    -0.871397040823E+03   -0.11395E+04   -0.10498E+04 24980   0.544E+02
DAV:   5    -0.121752306013E+04   -0.34613E+03   -0.33166E+03 25180   0.305E+02
DAV:   6    -0.130266090210E+04   -0.85138E+02   -0.83242E+02 25200   0.176E+02    0.893E+01
DAV:   7    -0.985139881337E+03    0.31752E+03   -0.32346E+02 23530   0.124E+02    0.519E+01
DAV:   8    -0.964477679255E+03    0.20662E+02   -0.29831E+02 24670   0.901E+01    0.463E+01
DAV:   9    -0.959244948702E+03    0.52327E+01   -0.92194E+01 24320   0.679E+01    0.397E+01
DAV:  10    -0.958412876074E+03    0.83207E+00   -0.22158E+01 25030   0.325E+01    0.344E+01
DAV:  11    -0.958575573224E+03   -0.16270E+00   -0.42393E+00 24780   0.105E+01    0.335E+01
DAV:  12    -0.958599657083E+03   -0.24084E-01   -0.40096E+00 23430   0.126E+01    0.319E+01
DAV:  13    -0.957599146394E+03    0.10005E+01   -0.86605E+00 23740   0.129E+01    0.245E+01
DAV:  14    -0.957366475637E+03    0.23267E+00   -0.72679E+00 23560   0.212E+01    0.199E+01
DAV:  15    -0.956529485028E+03    0.83699E+00   -0.34474E+00 24240   0.138E+01    0.191E+01
DAV:  16    -0.956848483378E+03   -0.31900E+00   -0.53844E-01 25080   0.535E+00    0.165E+01
DAV:  17    -0.957149892337E+03   -0.30141E+00   -0.29513E-01 24540   0.382E+00    0.131E+01
DAV:  18    -0.957487346129E+03   -0.33745E+00   -0.39131E-01 24230   0.422E+00    0.938E+00
DAV:  19    -0.957585318397E+03   -0.97972E-01   -0.18348E-01 24860   0.291E+00    0.786E+00
DAV:  20    -0.957604342976E+03   -0.19025E-01   -0.14234E-01 24920   0.238E+00    0.620E+00
DAV:  21    -0.957657940397E+03   -0.53597E-01   -0.15221E-01 24920   0.200E+00    0.429E+00
DAV:  22    -0.957663457597E+03   -0.55172E-02   -0.24754E-02 24830   0.996E-01    0.414E+00
DAV:  23    -0.957657461193E+03    0.59964E-02   -0.35086E-03 24570   0.363E-01    0.410E+00
DAV:  24    -0.957649230174E+03    0.82310E-02   -0.13446E-02 21900   0.455E-01    0.399E+00
DAV:  25    -0.957652748763E+03   -0.35186E-02   -0.82755E-02 24170   0.102E+00    0.364E+00
DAV:  26    -0.957666150149E+03   -0.13401E-01   -0.24148E-02 24950   0.743E-01    0.334E+00
DAV:  27    -0.957680696603E+03   -0.14546E-01   -0.96849E-03 24590   0.443E-01    0.317E+00
DAV:  28    -0.957677822116E+03    0.28745E-02   -0.11803E-03 23380   0.206E-01    0.316E+00
DAV:  29    -0.957676640113E+03    0.11820E-02   -0.39708E-02 22490   0.749E-01    0.289E+00
DAV:  30    -0.957682658457E+03   -0.60183E-02   -0.28823E-02 24630   0.684E-01    0.268E+00
DAV:  31    -0.957687126543E+03   -0.44681E-02   -0.54629E-03 24050   0.341E-01    0.259E+00
DAV:  32    -0.957689160659E+03   -0.20341E-02   -0.76722E-04 22480   0.150E-01    0.256E+00
DAV:  33    -0.957685929807E+03    0.32309E-02   -0.18171E-03 18220   0.164E-01    0.254E+00
DAV:  34    -0.957683596269E+03    0.23335E-02   -0.13912E-02 22990   0.484E-01    0.238E+00
DAV:  35    -0.957688145316E+03   -0.45490E-02   -0.21638E-02 24320   0.630E-01    0.204E+00
DAV:  36    -0.957700847058E+03   -0.12702E-01   -0.63950E-02 24180   0.112E+00    0.148E+00
DAV:  37    -0.957705930976E+03   -0.50839E-02   -0.10710E-02 24510   0.485E-01    0.141E+00
DAV:  38    -0.957705340548E+03    0.59043E-03   -0.10275E-03 23110   0.212E-01    0.139E+00
DAV:  39    -0.957706061077E+03   -0.72053E-03   -0.79735E-03 21430   0.344E-01    0.137E+00
DAV:  40    -0.957706063295E+03   -0.22177E-05   -0.77036E-03 23840   0.355E-01    0.130E+00
DAV:  41    -0.957710021373E+03   -0.39581E-02   -0.11690E-02 23500   0.363E-01    0.129E+00
DAV:  42    -0.957704192799E+03    0.58286E-02   -0.10533E-02 23490   0.429E-01    0.136E+00
DAV:  43    -0.957699953539E+03    0.42393E-02   -0.10990E-02 23980   0.481E-01    0.131E+00
DAV:  44    -0.957696559924E+03    0.33936E-02   -0.12642E-02 23070   0.438E-01    0.127E+00
DAV:  45    -0.957697177394E+03   -0.61747E-03   -0.26730E-03 23330   0.267E-01    0.128E+00
DAV:  46    -0.957696626982E+03    0.55041E-03   -0.33138E-04 19870   0.111E-01    0.130E+00
DAV:  47    -0.957697946328E+03   -0.13193E-02   -0.13599E-03 14030   0.151E-01    0.127E+00
DAV:  48    -0.957696483200E+03    0.14631E-02   -0.22509E-03 14560   0.202E-01    0.127E+00
DAV:  49    -0.957698094784E+03   -0.16116E-02   -0.36670E-03 22220   0.251E-01    0.113E+00
DAV:  50    -0.957698210456E+03   -0.11567E-03   -0.33856E-04 19460   0.928E-02    0.111E+00
DAV:  51    -0.957698576240E+03   -0.36578E-03   -0.30926E-04 12410   0.851E-02    0.110E+00
DAV:  52    -0.957701059819E+03   -0.24836E-02   -0.66849E-03 22960   0.418E-01    0.875E-01
DAV:  53    -0.957701743487E+03   -0.68367E-03   -0.17142E-03 23160   0.190E-01    0.833E-01
DAV:  54    -0.957702245711E+03   -0.50222E-03   -0.14034E-03 17340   0.162E-01    0.820E-01
DAV:  55    -0.957702502610E+03   -0.25690E-03   -0.34430E-03 21330   0.228E-01    0.859E-01
DAV:  56    -0.957703085426E+03   -0.58282E-03   -0.92055E-04 20710   0.163E-01    0.832E-01
DAV:  57    -0.957704220396E+03   -0.11350E-02   -0.56417E-03 20450   0.310E-01    0.779E-01
DAV:  58    -0.957705130795E+03   -0.91040E-03   -0.82004E-03 22540   0.305E-01    0.852E-01
DAV:  59    -0.957705481399E+03   -0.35060E-03   -0.51702E-04 21510   0.106E-01    0.861E-01
DAV:  60    -0.957705437488E+03    0.43912E-04   -0.38727E-05 11020   0.497E-02    0.861E-01
DAV:  61    -0.957709538720E+03   -0.41012E-02   -0.95393E-03 22260   0.466E-01    0.733E-01
DAV:  62    -0.957709934268E+03   -0.39555E-03   -0.22867E-02 23420   0.674E-01    0.570E-01
DAV:  63    -0.957710238656E+03   -0.30439E-03   -0.27823E-03 24340   0.239E-01    0.562E-01
DAV:  64    -0.957710466273E+03   -0.22762E-03   -0.30769E-04 18440   0.985E-02    0.554E-01
DAV:  65    -0.957710627785E+03   -0.16151E-03   -0.16591E-04 11940   0.612E-02    0.554E-01
DAV:  66    -0.957709566112E+03    0.10617E-02   -0.12234E-03 13240   0.171E-01    0.539E-01
DAV:  67    -0.957707773623E+03    0.17925E-02   -0.92080E-03 18870   0.348E-01    0.500E-01
DAV:  68    -0.957707985795E+03   -0.21217E-03   -0.83961E-04 21070   0.115E-01    0.499E-01
DAV:  69    -0.957708153591E+03   -0.16780E-03   -0.45634E-04 12920   0.962E-02    0.492E-01
DAV:  70    -0.957709602635E+03   -0.14490E-02   -0.27351E-03 16790   0.213E-01    0.466E-01
DAV:  71    -0.957710045158E+03   -0.44252E-03   -0.63427E-04 18850   0.111E-01    0.458E-01
DAV:  72    -0.957711564251E+03   -0.15191E-02   -0.19858E-03 15100   0.207E-01    0.452E-01
DAV:  73    -0.957710731641E+03    0.83261E-03   -0.15349E-03 16850   0.189E-01    0.443E-01
DAV:  74    -0.957710963064E+03   -0.23142E-03   -0.87723E-04 18790   0.117E-01    0.412E-01
DAV:  75    -0.957711331419E+03   -0.36836E-03   -0.38504E-04 14080   0.907E-02    0.402E-01
DAV:  76    -0.957712559074E+03   -0.12277E-02   -0.10375E-03 14600   0.151E-01    0.394E-01
DAV:  77    -0.957713787893E+03   -0.12288E-02   -0.16032E-03 21200   0.168E-01    0.386E-01
DAV:  78    -0.957713790487E+03   -0.25944E-05   -0.17565E-04 16770   0.776E-02
   1 F= -.95771379E+03 E0= -.95767445E+03  d E =-.786804E-01  mag=     3.7635
```

This is critic2's table, with the atoms in order of atomic number. Volumes are in bohr³, each of 0.14818 Å³. The last column has the valence electrons in each basin, and the columns cp, ncp and mult, which label the sites, aren't used. Nor are Pop and Lap, the sums of the whole density and its Laplacian, which the cusps spoil.

```
* Integrated atomic properties
# Integrable properties 1 to 4
# Id   cp   ncp   Name  Z   mult     Volume            Pop             Lap          electrons
  1    1    1      O    8   --   7.62355140E+01  9.23224762E+00 -1.55733691E-01  7.23703434E+00
  2    2    2      O    8   --   7.64865249E+01  9.52116385E+00 -2.04566148E+00  7.23295186E+00
  3    3    3      O    8   --   7.58592664E+01  9.25609948E+00  2.39125484E-01  7.23742072E+00
  4    4    4      O    8   --   7.52390023E+01  9.24277122E+00  3.72219052E-01  7.22877811E+00
  5    5    5      O    8   --   7.60536925E+01  9.48806730E+00 -3.59152849E+01  7.25755931E+00
  6    6    6      O    8   --   7.60359861E+01  9.27826656E+00 -2.31007804E-02  7.23328439E+00
  7    7    3      O    8   --   7.58603448E+01  9.25608782E+00  2.39181431E-01  7.23743254E+00
  8    8    7      O    8   --   7.65534319E+01  9.33565276E+00 -3.01690778E+00  7.28387898E+00
  9    9    8      O    8   --   7.74935956E+01  9.33278776E+00 -5.07347799E-02  7.25067528E+00
  10   10   6      O    8   --   7.60382646E+01  9.27834447E+00 -2.33721862E-02  7.23316657E+00
  11   11   9      O    8   --   7.60621338E+01  9.29315029E+00  3.39433918E+00  7.24097451E+00
  12   12   10     O    8   --   7.83356232E+01  9.27218583E+00  1.23465624E-01  7.26031950E+00
  13   13   8      O    8   --   7.74913005E+01  9.33227780E+00 -5.02695073E-02  7.25053814E+00
  14   14   11     O    8   --   7.61596626E+01  9.28330262E+00 -4.59446010E+00  7.25900708E+00
  15   15   1      O    8   --   7.62438487E+01  9.23236468E+00 -1.53934456E-01  7.23713260E+00
  16   16   10     O    8   --   7.83383674E+01  9.27235275E+00  1.23512951E-01  7.26039174E+00
  17   17   12     O    8   --   7.78818660E+01  9.28302244E+00  8.82695441E+00  7.24643705E+00
  18   18   4      O    8   --   7.52319043E+01  9.24310995E+00  3.72079311E-01  7.22859413E+00
  19   19   1      O    8   --   7.62346797E+01  9.23258019E+00 -1.54162089E-01  7.23699938E+00
  20   20   2      O    8   --   7.64891292E+01  9.52114136E+00 -2.07348622E+00  7.23307645E+00
  21   21   3      O    8   --   7.58594149E+01  9.25610012E+00  2.39102694E-01  7.23748291E+00
  22   22   4      O    8   --   7.52386165E+01  9.24275510E+00  3.71619119E-01  7.22872490E+00
  23   23   5      O    8   --   7.60578707E+01  9.48812228E+00 -3.60100742E+01  7.25807737E+00
  24   24   6      O    8   --   7.60342108E+01  9.27825769E+00 -2.30869824E-02  7.23291634E+00
  25   25   3      O    8   --   7.58600615E+01  9.25616965E+00  2.39119179E-01  7.23741917E+00
  26   26   7      O    8   --   7.65576983E+01  9.33693281E+00 -2.99354724E+00  7.28529609E+00
  27   27   8      O    8   --   7.74937761E+01  9.33283115E+00 -4.98600464E-02  7.25068744E+00
  28   28   6      O    8   --   7.60388684E+01  9.27857535E+00 -2.22671934E-02  7.23318937E+00
  29   29   9      O    8   --   7.60902870E+01  9.29194425E+00  3.35375041E+00  7.24101042E+00
  30   30   10     O    8   --   7.83352949E+01  9.27217874E+00  1.23558404E-01  7.26028768E+00
  31   31   8      O    8   --   7.74906146E+01  9.33233305E+00 -5.10368713E-02  7.25054357E+00
  32   32   11     O    8   --   7.61994450E+01  9.28300537E+00 -4.68289120E+00  7.25911361E+00
  33   33   1      O    8   --   7.62438083E+01  9.23239642E+00 -1.53772613E-01  7.23711736E+00
  34   34   10     O    8   --   7.83382742E+01  9.27237212E+00  1.23486746E-01  7.26038097E+00
  35   35   12     O    8   --   7.78789842E+01  9.28291215E+00  8.83801531E+00  7.24604019E+00
  36   36   4      O    8   --   7.52320829E+01  9.24303271E+00  3.72166006E-01  7.22861013E+00
  37   37   13     V    23  --   4.58347050E+01  2.85720720E+01 -1.39534079E+00  1.08151924E+01
  38   38   14     V    23  --   4.68062850E+01  2.10625652E+01 -5.05995335E-01  1.08361843E+01
  39   39   15     V    23  --   4.57682602E+01  3.40005763E+01 -1.96680075E+00  1.08133981E+01
  40   40   16     V    23  --   4.56689583E+01  2.62813195E+01 -9.24805437E-01  1.08073013E+01
  41   41   17     V    23  --   4.57742770E+01  2.47278938E+01 -1.07555532E+00  1.08094303E+01
  42   42   18     V    23  --   4.47704399E+01  2.14180341E+01 -3.35283894E-02  1.07725273E+01
  43   43   13     V    23  --   4.58715122E+01  2.85778554E+01 -1.43173272E+00  1.08187967E+01
  44   44   14     V    23  --   4.67568782E+01  2.10553180E+01 -5.08341903E-01  1.08305160E+01
  45   45   15     V    23  --   4.57432242E+01  3.39996893E+01 -1.86351854E+00  1.08096276E+01
  46   46   16     V    23  --   4.56151944E+01  2.62731012E+01 -8.34512626E-01  1.08031687E+01
  47   47   17     V    23  --   4.58054691E+01  2.47316515E+01 -1.08763190E+00  1.08128782E+01
  48   48   18     V    23  --   4.47831742E+01  2.14208995E+01 -3.36151103E-02  1.07733915E+01
  49   49   19     Sr   38  --   1.00971266E+02  3.91775297E+01 -3.49826517E+00  8.38432219E+00
  50   50   20     Sr   38  --   1.01228168E+02  3.57768425E+01 -2.04237547E+00  8.37587542E+00
  51   51   21     Sr   38  --   1.00708461E+02  4.50564007E+01 -7.35083798E+00  8.37660597E+00
  52   52   22     Sr   38  --   1.00912039E+02  5.30394468E+01 -1.09543333E+01  8.38025366E+00
  53   53   23     Ba   56  --   1.29878027E+02  5.43610519E+01  1.95347168E+00  8.44171157E+00
  54   54   24     Ba   56  --   1.29353497E+02  5.39692015E+01  4.25729279E+00  8.43956202E+00
  55   55   25     Ba   56  --   1.30277449E+02  5.43879059E+01  9.78422858E+00  8.44562473E+00
  56   56   26     Ba   56  --   1.29089805E+02  2.39233137E+02  7.12401188E+01  8.43899744E+00
  57   57   27     Pb   82  --   1.18805442E+02  9.34168778E+01  6.32965480E+00  1.45383677E+01
  58   58   28     Pb   82  --   1.21405225E+02  8.09398485E+01  3.07671697E+00  1.45487216E+01
  59   59   29     Pb   82  --   1.21540256E+02  8.53260825E+01  3.84103372E+00  1.45502760E+01
  60   60   30     Pb   82  --   1.19501773E+02  9.10089506E+01 -8.33775041E-02  1.45446839E+01
------------------------------------------------------------------------------------------------
  Sum                            4.70814323E+03  1.57268115E+03 -3.19056032E-11  5.15999965E+02
```

critic2 took 3.8 s, reading the grids included, with 16 threads (Intel(R) Xeon(R) Processor).

The basins hold 516.000 of the cell's 516 valence electrons, and fill 697.67 of its 697.67 Å³. An atom's charge is the valence count that the calculation gives it, less the electrons N in its basin. Its radius is that of a sphere of the basin's volume.

The moments are sums of VASP's spin density in soft-edged spheres round the atoms, as large as can be without overlapping (radii V 0.85 Å). They miss the spin between the spheres, so they can lie below VASP's projected moments.

| Site | Atoms | Fractional position | Valence | N | Charge (e) | Volume (Å³) | Radius (Å) | Moment in a sphere (μB) |
| --- | --- | --- | --- | --- | --- | --- | --- | --- |
| Ba1 | 1 | 0.500 0.500 0.584 | 10 | 8.442 | +1.558 | 19.25 | 1.66 | 0.00 |
| Ba2 | 1 | 0.500 0.500 0.918 | 10 | 8.440 | +1.560 | 19.17 | 1.66 | 0.00 |
| Ba3 | 1 | 0.000 0.000 0.584 | 10 | 8.446 | +1.554 | 19.31 | 1.66 | 0.00 |
| Ba4 | 1 | 0.000 0.000 0.414 | 10 | 8.439 | +1.561 | 19.13 | 1.66 | 0.00 |
| Sr1 | 1 | 0.500 0.500 0.084 | 10 | 8.384 | +1.616 | 14.96 | 1.53 | 0.00 |
| Sr2 | 1 | 0.500 0.500 0.248 | 10 | 8.376 | +1.624 | 15.00 | 1.53 | 0.00 |
| Sr3 | 1 | 0.000 0.000 0.752 | 10 | 8.377 | +1.623 | 14.92 | 1.53 | 0.00 |
| Sr4 | 1 | 0.000 0.000 0.084 | 10 | 8.380 | +1.620 | 14.95 | 1.53 | 0.00 |
| V1 | 2 | 0.500 0.000 0.330 | 13 | 10.817 | +2.183 | 6.79 | 1.17 | +0.87, +0.88 |
| V2 | 2 | 0.500 0.000 0.499 | 13 | 10.833 | +2.167 | 6.93 | 1.18 | -0.87, -0.85 |
| V3 | 2 | 0.500 0.000 0.670 | 13 | 10.811 | +2.189 | 6.78 | 1.17 | +0.80, +0.78 |
| V4 | 2 | 0.000 0.500 0.834 | 13 | 10.805 | +2.195 | 6.76 | 1.17 | -0.80, -0.77 |
| V5 | 2 | 0.000 0.500 0.002 | 13 | 10.811 | +2.189 | 6.79 | 1.17 | +0.83, +0.85 |
| V6 | 2 | 0.000 0.500 0.166 | 13 | 10.773 | +2.227 | 6.64 | 1.17 | +0.77, +0.77 |
| Pb1 | 1 | 0.500 0.500 0.751 | 16 | 14.538 | +1.462 | 17.61 | 1.61 | 0.00 |
| Pb2 | 1 | 0.500 0.500 0.415 | 16 | 14.549 | +1.451 | 17.99 | 1.63 | 0.00 |
| Pb3 | 1 | 0.000 0.000 0.918 | 16 | 14.550 | +1.450 | 18.01 | 1.63 | 0.00 |
| Pb4 | 1 | 0.000 0.000 0.248 | 16 | 14.545 | +1.455 | 17.71 | 1.62 | -0.01 |
| O1 | 4 | 0.748 0.748 0.329 | 6 | 7.237 | -1.237 | 11.30 | 1.39 | -0.06, -0.06, -0.06, -0.06 |
| O2 | 2 | 0.000 0.500 0.247 | 6 | 7.233 | -1.233 | 11.33 | 1.39 | -0.05, -0.05 |
| O3 | 4 | 0.751 0.249 0.671 | 6 | 7.237 | -1.237 | 11.24 | 1.39 | -0.06, -0.06, -0.06, -0.06 |
| O4 | 4 | 0.749 0.749 0.499 | 6 | 7.229 | -1.229 | 11.15 | 1.39 | +0.08, +0.07, +0.08, +0.07 |
| O5 | 2 | 0.000 0.500 0.414 | 6 | 7.258 | -1.258 | 11.27 | 1.39 | 0.00, 0.00 |
| O6 | 4 | 0.753 0.247 0.834 | 6 | 7.233 | -1.233 | 11.27 | 1.39 | +0.06, +0.06, +0.06, +0.06 |
| O7 | 2 | 0.000 0.500 0.585 | 6 | 7.285 | -1.285 | 11.34 | 1.39 | 0.00, 0.00 |
| O8 | 4 | 0.751 0.249 0.003 | 6 | 7.251 | -1.251 | 11.48 | 1.40 | -0.06, -0.06, -0.06, -0.06 |
| O9 | 2 | 0.000 0.500 0.752 | 6 | 7.241 | -1.241 | 11.27 | 1.39 | 0.00, 0.00 |
| O10 | 4 | 0.749 0.251 0.165 | 6 | 7.260 | -1.260 | 11.61 | 1.40 | -0.03, -0.03, -0.03, -0.03 |
| O11 | 2 | 0.000 0.500 0.918 | 6 | 7.259 | -1.259 | 11.29 | 1.39 | 0.00, 0.00 |
| O12 | 2 | 0.000 0.500 0.084 | 6 | 7.246 | -1.246 | 11.54 | 1.40 | -0.06, -0.06 |

For an error bar the charges were found again in r²SCAN+U with lighter settings: 500 eV, a 2×2×1 mesh, a grid of 72×72×288 points and no rVV10.

```
* Integrated atomic properties
# Integrable properties 1 to 4
# Id   cp   ncp   Name  Z   mult     Volume            Pop             Lap          electrons
  1    1    1      O    8   --   7.64305020E+01  9.31833059E+00  3.20129279E-02  7.24490319E+00
  2    2    2      O    8   --   7.60030484E+01  9.38891594E+00 -2.12280189E+00  7.23222400E+00
  3    3    3      O    8   --   7.61656237E+01  9.43096746E+00 -7.64611122E-04  7.24962432E+00
  4    4    4      O    8   --   7.55853819E+01  9.25514378E+00 -1.00336617E-02  7.24592378E+00
  5    5    5      O    8   --   7.57717389E+01  9.36974536E+00 -4.13013663E+00  7.25676235E+00
  6    6    6      O    8   --   7.63437250E+01  9.36081209E+00  1.56245020E-01  7.24434155E+00
  7    7    3      O    8   --   7.61656237E+01  9.43096746E+00 -7.64611113E-04  7.24962432E+00
  8    8    7      O    8   --   7.62335030E+01  9.27780918E+00 -4.25890793E+00  7.27946563E+00
  9    9    8      O    8   --   7.77635014E+01  9.62617633E+00  6.23682607E-02  7.25942316E+00
  10   10   6      O    8   --   7.63437250E+01  9.36081209E+00  1.56245020E-01  7.24434155E+00
  11   11   9      O    8   --   7.55678122E+01  9.23277682E+00 -5.29704293E+00  7.23401878E+00
  12   12   10     O    8   --   7.86946491E+01  9.26622854E+00 -7.60548299E-02  7.26687345E+00
  13   13   8      O    8   --   7.77635014E+01  9.62617633E+00  6.23682608E-02  7.25942316E+00
  14   14   11     O    8   --   7.58073650E+01  9.27290329E+00 -2.98810566E+00  7.25480933E+00
  15   15   1      O    8   --   7.64305020E+01  9.31833059E+00  3.20129279E-02  7.24490319E+00
  16   16   10     O    8   --   7.86946491E+01  9.26622854E+00 -7.60548299E-02  7.26687345E+00
  17   17   12     O    8   --   7.72847156E+01  9.31229386E+00  9.54078071E+00  7.24575856E+00
  18   18   4      O    8   --   7.55853819E+01  9.25514378E+00 -1.00336617E-02  7.24592378E+00
  19   19   1      O    8   --   7.64305020E+01  9.31833059E+00  3.20129280E-02  7.24490319E+00
  20   20   2      O    8   --   7.60030484E+01  9.38891594E+00 -2.12280189E+00  7.23222400E+00
  21   21   3      O    8   --   7.61656237E+01  9.43096746E+00 -7.64611160E-04  7.24962432E+00
  22   22   4      O    8   --   7.55853819E+01  9.25514378E+00 -1.00336617E-02  7.24592378E+00
  23   23   5      O    8   --   7.57717389E+01  9.36974536E+00 -4.13013663E+00  7.25676235E+00
  24   24   6      O    8   --   7.63437250E+01  9.36081209E+00  1.56245020E-01  7.24434155E+00
  25   25   3      O    8   --   7.61656237E+01  9.43096746E+00 -7.64611139E-04  7.24962432E+00
  26   26   7      O    8   --   7.62335030E+01  9.27780918E+00 -4.25890793E+00  7.27946563E+00
  27   27   8      O    8   --   7.77635014E+01  9.62617633E+00  6.23682608E-02  7.25942316E+00
  28   28   6      O    8   --   7.63437250E+01  9.36081209E+00  1.56245020E-01  7.24434155E+00
  29   29   9      O    8   --   7.55678122E+01  9.23277682E+00 -5.29704293E+00  7.23401878E+00
  30   30   10     O    8   --   7.86946491E+01  9.26622854E+00 -7.60548299E-02  7.26687345E+00
  31   31   8      O    8   --   7.77635014E+01  9.62617633E+00  6.23682608E-02  7.25942316E+00
  32   32   11     O    8   --   7.58073650E+01  9.27290329E+00 -2.98810566E+00  7.25480933E+00
  33   33   1      O    8   --   7.64305020E+01  9.31833059E+00  3.20129280E-02  7.24490319E+00
  34   34   10     O    8   --   7.86946491E+01  9.26622854E+00 -7.60548299E-02  7.26687345E+00
  35   35   12     O    8   --   7.72847156E+01  9.31229386E+00  9.54078071E+00  7.24575856E+00
  36   36   4      O    8   --   7.55853819E+01  9.25514378E+00 -1.00336617E-02  7.24592378E+00
  37   37   13     V    23  --   4.55292699E+01  3.07390248E+01  5.71569470E-01  1.07915538E+01
  38   38   14     V    23  --   4.64677396E+01  2.12606566E+01  1.49285884E-02  1.08131156E+01
  39   39   15     V    23  --   4.55031415E+01  2.66045227E+01  1.95401651E-01  1.07965132E+01
  40   40   16     V    23  --   4.53898763E+01  2.99520220E+01  9.67158689E-01  1.07907673E+01
  41   41   17     V    23  --   4.55114418E+01  2.11718164E+01 -2.02698629E-02  1.07924458E+01
  42   42   18     V    23  --   4.47259768E+01  2.21393631E+01  2.23716165E-01  1.07755912E+01
  43   43   13     V    23  --   4.55292699E+01  3.07390248E+01  5.71569470E-01  1.07915538E+01
  44   44   14     V    23  --   4.64677396E+01  2.12606566E+01  1.49285884E-02  1.08131156E+01
  45   45   15     V    23  --   4.55031415E+01  2.66045227E+01  1.95401651E-01  1.07965132E+01
  46   46   16     V    23  --   4.53898763E+01  2.99520220E+01  9.67158689E-01  1.07907673E+01
  47   47   17     V    23  --   4.55114418E+01  2.11718164E+01 -2.02698629E-02  1.07924458E+01
  48   48   18     V    23  --   4.47259768E+01  2.21393631E+01  2.23716165E-01  1.07755912E+01
  49   49   19     Sr   38  --   1.01156268E+02  4.16064732E+01 -5.46106810E+00  8.38394071E+00
  50   50   20     Sr   38  --   1.01449414E+02  3.50337361E+01 -1.64351215E+00  8.37743678E+00
  51   51   21     Sr   38  --   1.00909761E+02  3.57609349E+01 -2.31108374E+00  8.38203695E+00
  52   52   22     Sr   38  --   1.01098434E+02  6.30564738E+01 -1.69675100E+01  8.38000345E+00
  53   53   23     Ba   56  --   1.29912775E+02  5.55483322E+01  4.09152708E+00  8.43987260E+00
  54   54   24     Ba   56  --   1.29433331E+02  5.46575765E+01  7.70925393E+00  8.43789017E+00
  55   55   25     Ba   56  --   1.30309838E+02  5.55970482E+01  5.33239149E+00  8.44064197E+00
  56   56   26     Ba   56  --   1.29068766E+02  5.95757051E+01  8.37198744E+00  8.43117824E+00
  57   57   27     Pb   82  --   1.18804582E+02  1.04047135E+02  5.13159902E+00  1.45284553E+01
  58   58   28     Pb   82  --   1.21411294E+02  7.76390159E+01  2.14624671E+00  1.45481447E+01
  59   59   29     Pb   82  --   1.21553006E+02  9.07596621E+01  4.77125319E+00  1.45436837E+01
  60   60   30     Pb   82  --   1.19510971E+02  7.90678592E+01  2.78124194E+00  1.45362771E+01
------------------------------------------------------------------------------------------------
  Sum                            4.70814323E+03  1.39282429E+03 -1.18510091E-10  5.15999971E+02
```

critic2 took 3.6 s, reading the grids included, with 16 threads (AMD EPYC).

The error bar is the size of the change in each element's mean. It covers the settings, but neither the functional nor the choice of how to divide space.

| Element | First run (e) | Lighter settings (e) | ± |
| --- | --- | --- | --- |
| Ba | +1.559 | +1.563 | 0.004 |
| Sr | +1.621 | +1.619 | 0.002 |
| V | +2.191 | +2.207 | 0.015 |
| Pb | +1.454 | +1.461 | 0.006 |
| O | -1.245 | -1.251 | 0.006 |

Hirshfeld's rule divides space otherwise. It shares the density at each point among the atoms in proportion to their free, neutral densities, and usually gives smaller charges. Here it was applied to the smooth valence density of the first run.

```
* Integrated atomic properties
# Integrable properties 1 to 4
# Id   cp   ncp   Name  Z   mult     Volume            Pop             Lap          electrons
  1    1    1      O    8   --   4.95551737E+01  8.30556321E+00 -2.55411204E+00  6.31239067E+00
  2    2    2      O    8   --   4.93099772E+01  8.59408856E+00 -2.57378202E+00  6.30810998E+00
  3    3    3      O    8   --   4.92073858E+01  8.31397388E+00 -2.61779042E+00  6.29722132E+00
  4    4    4      O    8   --   4.91406671E+01  8.30693744E+00 -2.64652281E+00  6.29506264E+00
  5    5    5      O    8   --   4.94302287E+01  8.55324789E+00 -2.63310112E+00  6.32459904E+00
  6    6    6      O    8   --   4.95073929E+01  8.35426980E+00 -2.56548953E+00  6.31089178E+00
  7    7    3      O    8   --   4.92073858E+01  8.31393862E+00 -2.61784247E+00  6.29721229E+00
  8    8    7      O    8   --   4.95205469E+01  8.36904976E+00 -2.72828325E+00  6.31907401E+00
  9    9    8      O    8   --   4.97476425E+01  8.38563228E+00 -2.64344730E+00  6.30541213E+00
  10   10   6      O    8   --   4.95073929E+01  8.35419833E+00 -2.56578673E+00  6.31079922E+00
  11   11   9      O    8   --   4.90530043E+01  8.36357914E+00 -2.52902727E+00  6.31294573E+00
  12   12   10     O    8   --   4.99369867E+01  8.32106337E+00 -2.63514110E+00  6.31159168E+00
  13   13   8      O    8   --   4.97476425E+01  8.38528522E+00 -2.64268838E+00  6.30548560E+00
  14   14   11     O    8   --   4.95052136E+01  8.34973920E+00 -2.58983185E+00  6.32660346E+00
  15   15   1      O    8   --   4.95551737E+01  8.30525403E+00 -2.55575726E+00  6.31203980E+00
  16   16   10     O    8   --   4.99369867E+01  8.32102074E+00 -2.63600787E+00  6.31145776E+00
  17   17   12     O    8   --   4.93767144E+01  8.32571525E+00 -2.63934271E+00  6.29174708E+00
  18   18   4      O    8   --   4.91406671E+01  8.30756668E+00 -2.64576438E+00  6.29519694E+00
  19   19   1      O    8   --   4.95551737E+01  8.30590992E+00 -2.55430785E+00  6.31234794E+00
  20   20   2      O    8   --   4.93099772E+01  8.59388077E+00 -2.57460598E+00  6.30805085E+00
  21   21   3      O    8   --   4.92073858E+01  8.31395827E+00 -2.61778880E+00  6.29726915E+00
  22   22   4      O    8   --   4.91406671E+01  8.30694464E+00 -2.64651050E+00  6.29502661E+00
  23   23   5      O    8   --   4.94302287E+01  8.55332930E+00 -2.63186941E+00  6.32523431E+00
  24   24   6      O    8   --   4.95073929E+01  8.35430230E+00 -2.56546158E+00  6.31063431E+00
  25   25   3      O    8   --   4.92073858E+01  8.31402379E+00 -2.61788328E+00  6.29719087E+00
  26   26   7      O    8   --   4.95205469E+01  8.37050479E+00 -2.72559397E+00  6.32072906E+00
  27   27   8      O    8   --   4.97476425E+01  8.38565997E+00 -2.64349888E+00  6.30541154E+00
  28   28   6      O    8   --   4.95073929E+01  8.35441717E+00 -2.56596969E+00  6.31080419E+00
  29   29   9      O    8   --   4.90530043E+01  8.36091733E+00 -2.53507224E+00  6.31152440E+00
  30   30   10     O    8   --   4.99369867E+01  8.32106637E+00 -2.63513839E+00  6.31157066E+00
  31   31   8      O    8   --   4.97476425E+01  8.38535976E+00 -2.64268920E+00  6.30548896E+00
  32   32   11     O    8   --   4.95052136E+01  8.34762311E+00 -2.59670243E+00  6.32515140E+00
  33   33   1      O    8   --   4.95551737E+01  8.30529252E+00 -2.55577296E+00  6.31202864E+00
  34   34   10     O    8   --   4.99369867E+01  8.32104381E+00 -2.63602053E+00  6.31144393E+00
  35   35   12     O    8   --   4.93767144E+01  8.32574016E+00 -2.63855447E+00  6.29164292E+00
  36   36   4      O    8   --   4.91406671E+01  8.30748577E+00 -2.64572118E+00  6.29521304E+00
  37   37   13     V    23  --   9.38026984E+01  3.03168859E+01  4.27249875E+00  1.25422945E+01
  38   38   14     V    23  --   9.36180571E+01  2.27609735E+01  4.09460533E+00  1.25173204E+01
  39   39   15     V    23  --   9.30698913E+01  3.57188382E+01  3.88194876E+00  1.25147599E+01
  40   40   16     V    23  --   9.35762972E+01  2.80301547E+01  4.23285092E+00  1.25395013E+01
  41   41   17     V    23  --   9.41731660E+01  2.64512569E+01  4.12416562E+00  1.25172306E+01
  42   42   18     V    23  --   9.40407173E+01  2.31661844E+01  4.28494830E+00  1.25050037E+01
  43   43   13     V    23  --   9.38026984E+01  3.03207789E+01  4.26923303E+00  1.25440978E+01
  44   44   14     V    23  --   9.36180571E+01  2.27559880E+01  4.09804494E+00  1.25137950E+01
  45   45   15     V    23  --   9.30698913E+01  3.57193830E+01  3.88326638E+00  1.25125244E+01
  46   46   16     V    23  --   9.35762972E+01  2.80243923E+01  4.23694629E+00  1.25372880E+01
  47   47   17     V    23  --   9.41731660E+01  2.64532036E+01  4.12133081E+00  1.25189587E+01
  48   48   18     V    23  --   9.40407173E+01  2.31684841E+01  4.28341479E+00  1.25053532E+01
  49   49   19     Sr   38  --   1.39998336E+02  4.04070356E+01  4.06081841E+00  9.61938104E+00
  50   50   20     Sr   38  --   1.41341580E+02  3.70603230E+01  4.33184150E+00  9.65954086E+00
  51   51   21     Sr   38  --   1.40039172E+02  4.63363923E+01  4.34047959E+00  9.65750317E+00
  52   52   22     Sr   38  --   1.40294732E+02  5.42872383E+01  4.15037395E+00  9.63178375E+00
  53   53   23     Ba   56  --   1.63888050E+02  5.55951077E+01  4.64119491E+00  9.68279251E+00
  54   54   24     Ba   56  --   1.65584667E+02  5.52647403E+01  4.93242891E+00  9.73870483E+00
  55   55   25     Ba   56  --   1.64027606E+02  5.55988000E+01  4.58050073E+00  9.66627499E+00
  56   56   26     Ba   56  --   1.64809054E+02  2.40524619E+02  4.48171765E+00  9.73321442E+00
  57   57   27     Pb   82  --   1.44396167E+02  9.41745170E+01  2.24819226E+00  1.53203637E+01
  58   58   28     Pb   82  --   1.46329092E+02  8.16653254E+01  2.13302590E+00  1.52978438E+01
  59   59   29     Pb   82  --   1.46724018E+02  8.60561248E+01  2.10720161E+00  1.53040857E+01
  60   60   30     Pb   82  --   1.45376738E+02  9.17668164E+01  2.25785045E+00  1.53257446E+01
------------------------------------------------------------------------------------------------
  Sum                            4.70814323E+03  1.57268115E+03 -7.23214781E-08  5.15999965E+02
```

critic2 took 14.1 s, reading the grids included, with 16 threads (Intel(R) Xeon(R) Processor).

| Element | Valence | Mean N | Hirshfeld charge (e) | Bader charge (e) |
| --- | --- | --- | --- | --- |
| Ba | 10 | 9.705 | +0.295 | +1.559 |
| Sr | 10 | 9.642 | +0.358 | +1.621 |
| V | 13 | 12.522 | +0.478 | +2.191 |
| Pb | 16 | 15.312 | +0.688 | +1.454 |
| O | 6 | 6.308 | -0.308 | -1.245 |

The nominal charges are oxidation states that were assumed with the composition, and not calculated, so they need not be this structure's. Against them the mean Bader charges are Ba +1.56 for +2 (78%), Sr +1.62 for +2 (81%), V +2.19 for +4 (55%), Pb +1.45 for +2 (73%) and O -1.25 for -2 (62%).

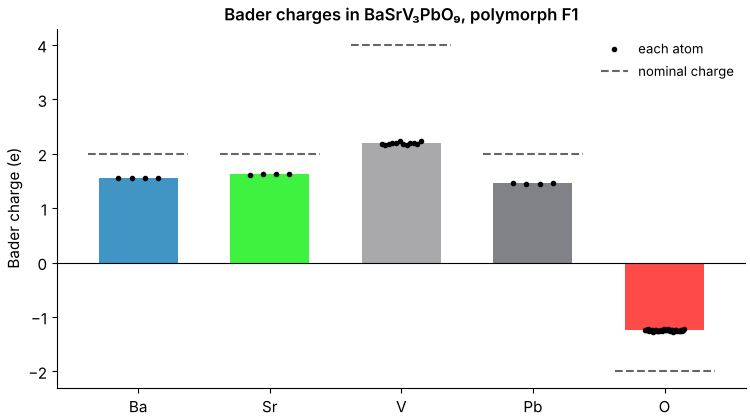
Ordering F1-79 (P4mm). The Bader charge of each atom (dots) and each element's mean (bars), with the assumed nominal charges (dashed).

Neighbours are pairs with no third atom in the sphere that they span, and within 1.2 times either atom's nearest distance, with each distance scaled by the two covalent radii. A contact with under a fifth of the density of the densest one between the same elements is left out, as is one whose line dips twice. Along each pair's straight line the density of all electrons was interpolated, and its least value found. That lies close to the bond critical point of an unbent bond. It is low where closed shells touch, and higher where electrons are shared. Its place divides the distance into two radii.

| Pair | Distance (Å) | In the cell | Least density (e/Å³) | First radius (Å) | Second radius (Å) |
| --- | --- | --- | --- | --- | --- |
| V6–O12 | 1.882 | 2 | 0.815 | 0.94 | 0.94 |
| V6–O2 | 1.893 | 2 | 0.794 | 0.95 | 0.95 |
| V4–O9 | 1.899 | 2 | 0.773 | 0.95 | 0.95 |
| V5–O12 | 1.905 | 2 | 0.756 | 0.95 | 0.95 |
| V3–O9 | 1.907 | 2 | 0.756 | 0.95 | 0.95 |
| V1–O2 | 1.923 | 2 | 0.718 | 0.96 | 0.96 |
| V1–O1 | 1.940 | 8 | 0.696 | 0.97 | 0.97 |
| V2–O4 | 1.940 | 8 | 0.695 | 0.97 | 0.97 |
| V3–O3 | 1.940 | 8 | 0.696 | 0.97 | 0.97 |
| V4–O6 | 1.940 | 8 | 0.696 | 0.97 | 0.97 |
| V5–O8 | 1.940 | 8 | 0.696 | 0.97 | 0.97 |
| V6–O10 | 1.940 | 8 | 0.699 | 0.97 | 0.97 |
| V1–O5 | 1.943 | 2 | 0.686 | 0.97 | 0.97 |
| V5–O11 | 1.951 | 2 | 0.677 | 0.98 | 0.98 |
| V4–O11 | 1.953 | 2 | 0.673 | 0.98 | 0.98 |
| V3–O7 | 1.956 | 2 | 0.670 | 0.98 | 0.98 |
| V2–O5 | 1.962 | 2 | 0.658 | 0.96 | 1.00 |
| V2–O7 | 2.002 | 2 | 0.594 | 0.98 | 1.02 |
| Ba2–O11 | 2.743 | 4 | 0.203 | 1.48 | 1.26 |
| Ba4–O5 | 2.743 | 4 | 0.203 | 1.48 | 1.26 |
| Ba1–O7 | 2.744 | 4 | 0.204 | 1.48 | 1.26 |
| Ba3–O7 | 2.744 | 4 | 0.204 | 1.48 | 1.26 |
| Ba4–O4 | 2.765 | 4 | 0.191 | 1.49 | 1.27 |
| Ba2–O6 | 2.768 | 4 | 0.191 | 1.49 | 1.27 |
| Ba1–O4 | 2.770 | 4 | 0.189 | 1.50 | 1.27 |
| Ba4–O1 | 2.775 | 4 | 0.188 | 1.50 | 1.28 |
| Ba2–O8 | 2.780 | 4 | 0.186 | 1.50 | 1.28 |
| Ba3–O4 | 2.783 | 4 | 0.184 | 1.50 | 1.28 |
| Ba3–O3 | 2.783 | 4 | 0.184 | 1.50 | 1.28 |
| Ba1–O3 | 2.793 | 4 | 0.181 | 1.51 | 1.28 |
| Pb1–O3 | 2.687 | 4 | 0.207 | 1.42 | 1.26 |
| Pb2–O4 | 2.733 | 4 | 0.189 | 1.45 | 1.28 |
| Pb2–O5 | 2.744 | 4 | 0.188 | 1.45 | 1.29 |
| Pb2–O1 | 2.771 | 4 | 0.176 | 1.47 | 1.30 |
| Sr2–O1 | 2.682 | 4 | 0.165 | 1.39 | 1.29 |
| Sr4–O8 | 2.683 | 4 | 0.165 | 1.40 | 1.29 |
| Sr3–O6 | 2.690 | 4 | 0.162 | 1.40 | 1.29 |
| Sr1–O10 | 2.694 | 4 | 0.162 | 1.40 | 1.29 |
| Sr1–O8 | 2.699 | 4 | 0.160 | 1.40 | 1.30 |
| Sr3–O3 | 2.701 | 4 | 0.158 | 1.40 | 1.30 |
| Sr4–O10 | 2.714 | 4 | 0.155 | 1.41 | 1.30 |
| Sr2–O10 | 2.728 | 4 | 0.150 | 1.42 | 1.31 |
| Sr1–O12 | 2.743 | 4 | 0.143 | 1.43 | 1.32 |
| Sr2–O2 | 2.744 | 4 | 0.143 | 1.43 | 1.32 |
| Sr3–O9 | 2.744 | 4 | 0.144 | 1.43 | 1.32 |
| Sr4–O12 | 2.744 | 4 | 0.143 | 1.43 | 1.32 |
| Ba4–V1 | 3.361 | 4 | 0.098 | 1.75 | 1.61 |
| Ba2–V4 | 3.365 | 4 | 0.098 | 1.75 | 1.62 |
| Ba3–V2 | 3.385 | 4 | 0.095 | 1.76 | 1.62 |
| Ba4–Pb4 | 3.849 | 1 | 0.046 | 1.92 | 1.92 |
| Ba1–Pb1 | 3.853 | 1 | 0.046 | 1.93 | 1.93 |
| Ba2–Pb1 | 3.874 | 1 | 0.045 | 1.94 | 1.94 |
| Ba2–Pb3 | 3.880 | 4 | 0.045 | 1.94 | 1.94 |
| Ba1–Ba3 | 3.880 | 4 | 0.043 | 1.94 | 1.94 |
| Sr4–Pb4 | 3.804 | 1 | 0.042 | 1.79 | 2.02 |
| Sr3–Pb3 | 3.833 | 1 | 0.041 | 1.80 | 2.03 |
| Sr4–Pb3 | 3.851 | 1 | 0.040 | 1.81 | 2.04 |
| Ba2–Sr1 | 3.854 | 1 | 0.038 | 2.04 | 1.81 |
| Sr1–Sr2 | 3.807 | 1 | 0.036 | 1.90 | 1.90 |

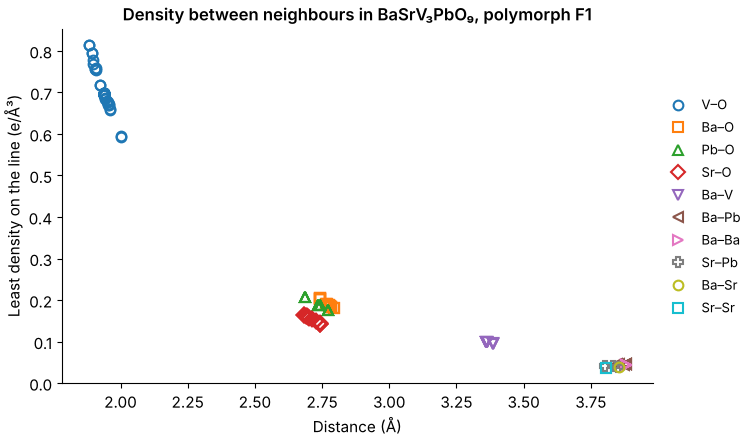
Ordering F1-79 (P4mm). The least electron density on the straight line between each pair of neighbours, against their distance.

This is the density in e/Å³ along the densest contact of each pair of elements, against the share of the way from the first atom to the second.

| Share | V–O, 1.88 Å | Ba–O, 2.74 Å | Pb–O, 2.69 Å | Sr–O, 2.68 Å | Ba–V, 3.36 Å | Ba–Pb, 3.85 Å | Ba–Ba, 3.88 Å | Sr–Pb, 3.80 Å | Ba–Sr, 3.85 Å | Sr–Sr, 3.81 Å |
| --- | --- | --- | --- | --- | --- | --- | --- | --- | --- | --- |
| 0.15 | 16.6 | 24.4 | 25.4 | 11.9 | 10 | 5.29 | 5.1 | 3.58 | 5.26 | 3.57 |
| 0.20 | 11.5 | 6.69 | 11.1 | 4.13 | 2.86 | 1.92 | 1.87 | 1.73 | 1.91 | 1.72 |
| 0.25 | 7.58 | 2.69 | 4.67 | 2.47 | 1.48 | 0.967 | 0.937 | 0.715 | 0.962 | 0.712 |
| 0.30 | 4.35 | 1.57 | 2.03 | 1.43 | 0.803 | 0.45 | 0.431 | 0.272 | 0.446 | 0.271 |
| 0.35 | 2.38 | 0.972 | 0.961 | 0.767 | 0.411 | 0.199 | 0.189 | 0.109 | 0.197 | 0.109 |
| 0.40 | 1.37 | 0.578 | 0.508 | 0.404 | 0.212 | 0.0933 | 0.0882 | 0.0562 | 0.092 | 0.056 |
| 0.45 | 0.932 | 0.347 | 0.304 | 0.23 | 0.127 | 0.0552 | 0.0516 | 0.0422 | 0.0523 | 0.04 |
| 0.50 | 0.815 | 0.232 | 0.22 | 0.168 | 0.0998 | 0.0464 | 0.0427 | 0.0437 | 0.0393 | 0.0365 |
| 0.55 | 0.908 | 0.205 | 0.213 | 0.179 | 0.103 | 0.0551 | 0.0517 | 0.0569 | 0.0389 | 0.0398 |
| 0.60 | 1.19 | 0.254 | 0.274 | 0.256 | 0.126 | 0.0854 | 0.0883 | 0.0903 | 0.0524 | 0.0558 |
| 0.65 | 1.68 | 0.394 | 0.423 | 0.418 | 0.177 | 0.16 | 0.189 | 0.17 | 0.101 | 0.109 |
| 0.70 | 2.43 | 0.689 | 0.733 | 0.741 | 0.308 | 0.347 | 0.431 | 0.367 | 0.253 | 0.272 |
| 0.75 | 3.54 | 1.29 | 1.35 | 1.38 | 0.751 | 0.857 | 0.937 | 0.906 | 0.673 | 0.713 |
| 0.80 | 5.03 | 2.42 | 2.52 | 2.56 | 2.26 | 2.52 | 1.87 | 2.66 | 1.66 | 1.72 |
| 0.85 | 6.89 | 4.4 | 4.49 | 4.56 | 6.67 | 8.56 | 5.1 | 8.94 | 3.47 | 3.57 |

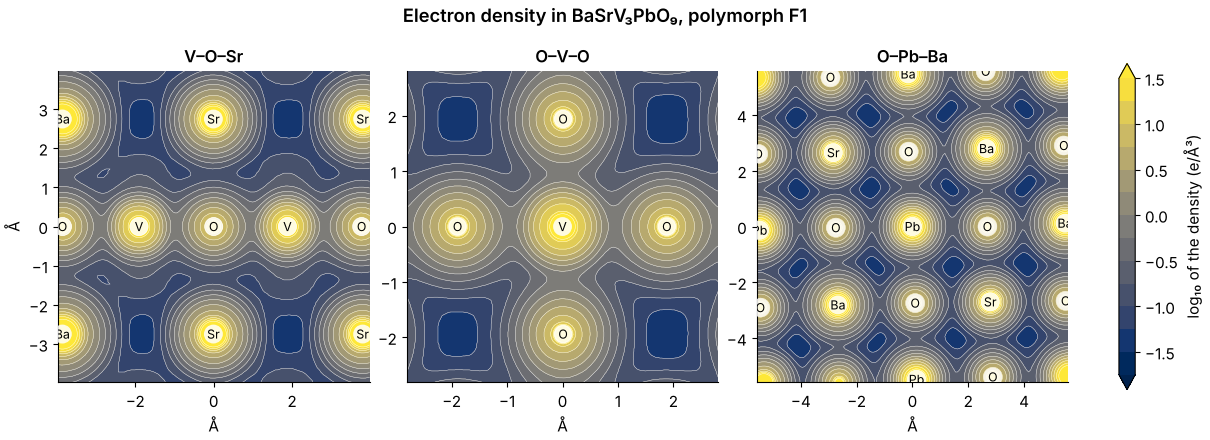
Ordering F1-79 (P4mm). The density of all electrons in planes through V–O–Sr, O–V–O and O–Pb–Ba, with contours a quarter of a decade apart. Atoms within 0.35 Å of a plane are labelled.

The electron localisation function, ELF, is near 1 where electrons pair, 0.5 in a uniform gas, and near 0 between closed shells. It was found from the smooth valence orbitals, as the mean of the two spins', on a grid of 36×36×140 points, so it is only qualitative near a nucleus, and means nothing inside the cores. These are its values along the same lines.

| Share | V–O | Ba–O | Pb–O | Sr–O | Ba–V | Ba–Pb | Ba–Ba | Sr–Pb | Ba–Sr | Sr–Sr |
| --- | --- | --- | --- | --- | --- | --- | --- | --- | --- | --- |
| 0.25 | 0.79 | 0.88 | 0.18 | 0.89 | 0.90 | 0.88 | 0.88 | 0.80 | 0.88 | 0.80 |
| 0.30 | 0.72 | 0.90 | 0.31 | 0.87 | 0.84 | 0.76 | 0.75 | 0.46 | 0.76 | 0.45 |
| 0.35 | 0.55 | 0.87 | 0.41 | 0.78 | 0.64 | 0.41 | 0.38 | 0.10 | 0.40 | 0.10 |
| 0.40 | 0.33 | 0.73 | 0.37 | 0.47 | 0.26 | 0.08 | 0.08 | 0.02 | 0.09 | 0.02 |
| 0.45 | 0.17 | 0.42 | 0.21 | 0.14 | 0.06 | 0.02 | 0.02 | 0.01 | 0.02 | 0.01 |
| 0.50 | 0.20 | 0.14 | 0.11 | 0.06 | 0.04 | 0.02 | 0.01 | 0.02 | 0.01 | 0.01 |
| 0.55 | 0.39 | 0.09 | 0.13 | 0.10 | 0.04 | 0.03 | 0.02 | 0.04 | 0.01 | 0.01 |
| 0.60 | 0.64 | 0.22 | 0.28 | 0.35 | 0.06 | 0.09 | 0.08 | 0.10 | 0.02 | 0.02 |
| 0.65 | 0.80 | 0.52 | 0.56 | 0.65 | 0.07 | 0.22 | 0.38 | 0.23 | 0.08 | 0.09 |
| 0.70 | 0.83 | 0.75 | 0.75 | 0.79 | 0.12 | 0.37 | 0.75 | 0.38 | 0.43 | 0.47 |
| 0.75 | 0.81 | 0.83 | 0.83 | 0.84 | 0.31 | 0.43 | 0.88 | 0.43 | 0.79 | 0.80 |

| Pair | Mean ELF where the density is least |
| --- | --- |
| V–O | 0.19 |
| Ba–O | 0.08 |
| Pb–O | 0.10 |
| Sr–O | 0.05 |
| Ba–V | 0.04 |
| Ba–Pb | 0.02 |
| Ba–Ba | 0.01 |
| Sr–Pb | 0.01 |
| Ba–Sr | 0.01 |
| Sr–Sr | 0.01 |

Its maxima above 0.6 that lie over 0.45 Å from every nucleus mark bonding pairs, lone pairs, or the closed outer shell of an anion or a cation. One this close to a heavy atom can lie inside its core. In a void with almost no density the function is unreliable. Those over 0.5 Å beyond the nearest atom's covalent radius aren't listed. This is the highest beside each site.

| Nearest site | ELF | Fractional position | Distance (Å) | Next nearest | Its distance (Å) |
| --- | --- | --- | --- | --- | --- |
| Ba4 | 0.90 | 0.000 0.000 0.379 | 0.82 | O1 | 2.27 |
| Ba1 | 0.90 | 0.500 0.500 0.550 | 0.80 | O4 | 2.27 |
| Ba3 | 0.90 | 0.000 0.000 0.550 | 0.80 | O4 | 2.28 |
| Ba2 | 0.90 | 0.611 0.417 0.929 | 0.80 | O8 | 2.11 |
| Sr2 | 0.89 | 0.500 0.500 0.279 | 0.70 | O1 | 2.25 |
| Sr3 | 0.89 | 0.889 0.944 0.757 | 0.69 | O9 | 2.16 |
| Sr4 | 0.89 | 0.889 0.944 0.086 | 0.68 | O12 | 2.16 |
| Sr1 | 0.89 | 0.444 0.611 0.086 | 0.68 | O12 | 2.16 |
| O6 | 0.85 | 0.806 0.194 0.814 | 0.61 | V4 | 2.04 |
| O5 | 0.85 | 0.000 0.611 0.414 | 0.61 | V1 | 2.04 |
| O11 | 0.85 | 0.500 0.889 0.921 | 0.61 | V5 | 1.97 |
| O1 | 0.85 | 0.278 0.306 0.307 | 0.60 | V1 | 1.94 |
| O8 | 0.85 | 0.194 0.194 0.021 | 0.59 | V5 | 2.04 |
| O9 | 0.85 | 0.000 0.611 0.750 | 0.61 | V3 | 1.96 |
| O10 | 0.84 | 0.694 0.694 0.186 | 0.64 | V6 | 2.04 |
| O7 | 0.84 | 0.111 0.500 0.586 | 0.61 | V3 | 2.04 |
| O2 | 0.84 | 0.500 0.111 0.243 | 0.62 | V6 | 1.89 |
| O3 | 0.84 | 0.194 0.778 0.693 | 0.61 | V3 | 1.94 |
| O4 | 0.84 | 0.667 0.278 0.514 | 0.60 | V2 | 1.81 |
| O12 | 0.84 | 0.889 0.500 0.086 | 0.61 | V6 | 1.95 |
| V4 | 0.80 | 0.583 0.000 0.829 | 0.47 | O6 | 1.65 |
| V6 | 0.80 | 0.500 0.917 0.171 | 0.48 | O10 | 1.65 |
| V3 | 0.80 | 0.056 0.500 0.686 | 0.48 | O9 | 1.56 |
| V2 | 0.80 | 0.472 0.944 0.514 | 0.50 | O4 | 1.66 |

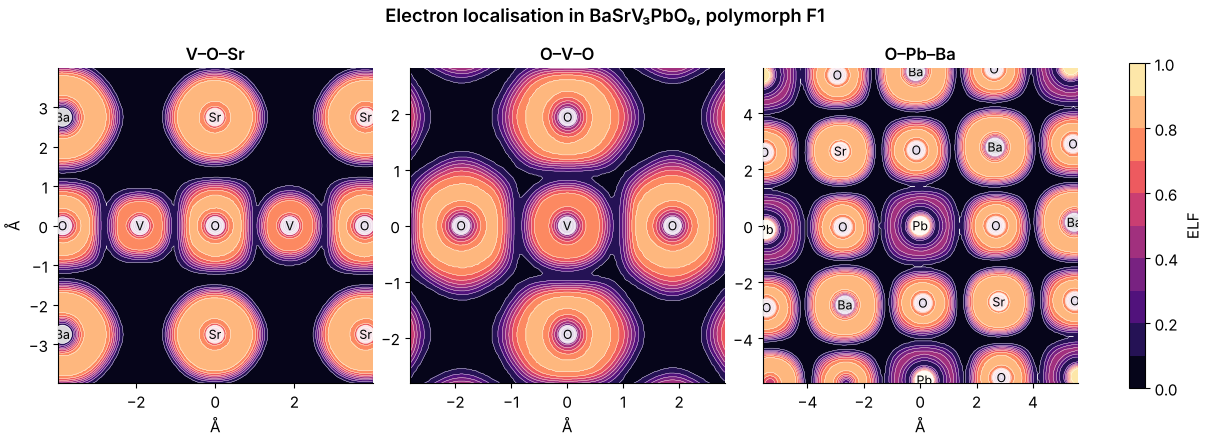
Ordering F1-79 (P4mm). The electron localisation function of the valence electrons in planes through V–O–Sr, O–V–O and O–Pb–Ba. Atoms within 0.35 Å of a plane are labelled, and values inside their cores mean nothing. Any specks or ragged edges where the density is low are numerical noise.

VASP averages an electron's electrostatic energy in the smooth density over a small sphere round each nucleus. Between atoms of one element, a lower energy tends to bind the core electrons more tightly. It isn't a core level, which also feels exchange and correlation, and the true shape of the atom's own shells inside its sphere. So calculated core levels can split by more or less. These are VASP's values in eV, with the atoms in order of atomic number.

```
 average (electrostatic) potential at core
       1-116.9386       2-117.0091       3-116.9172       4-116.9248       5-116.6360
       6-116.9125       7-116.9178       8-116.5158       9-116.9032      10-116.9144
      11-116.8086      12-116.8497      13-116.8994      14-116.6866      15-116.9472
      16-116.8528      17-117.0798      18-116.9215      19-116.9402      20-117.0143
      21-116.9165      22-116.9254      23-116.6178      24-116.9162      25-116.9183
      26-116.4669      27-116.9032      28-116.9152      29-116.8451      30-116.8501
      31-116.8994      32-116.7283      33-116.9475      34-116.8530      35-117.0748
      36-116.9212      37-101.0400      38-100.9921      39-101.0883      40-101.0664
      41-101.1414      42-101.3810      43-100.9983      44-101.0744      45-101.1348
      46-101.1365      47-101.1097      48-101.3753      49 -57.4702      50 -57.4355
      51 -57.3160      52 -57.4364      53 -83.4850      54 -83.4552      55 -83.5418
      56 -83.4270      57 -53.9633      58 -54.0583      59 -54.1059      60 -54.0748
```

| Site | Energy at the core (eV) | Below the element's mean (eV) | Madelung potential of the Bader charges (V) | Of the nominal charges (V) |
| --- | --- | --- | --- | --- |
| Ba1 | -83.485 | +0.01 | -14.79 | -18.57 |
| Ba2 | -83.455 | -0.02 | -14.52 | -19.82 |
| Ba3 | -83.542 | +0.06 | -14.71 | -18.58 |
| Ba4 | -83.427 | -0.05 | -14.81 | -18.72 |
| Sr1 | -57.470 | +0.06 | -15.05 | -21.62 |
| Sr2 | -57.435 | +0.02 | -15.31 | -21.03 |
| Sr3 | -57.316 | -0.10 | -15.70 | -20.55 |
| Sr4 | -57.436 | +0.02 | -15.12 | -21.58 |
| V1 | -101.019 | -0.11 | -26.35 | -45.78 |
| V2 | -101.033 | -0.09 | -26.13 | -44.28 |
| V3 | -101.112 | -0.02 | -26.55 | -45.52 |
| V4 | -101.101 | -0.03 | -26.49 | -46.19 |
| V5 | -101.126 | 0.00 | -26.19 | -46.76 |
| V6 | -101.378 | +0.25 | -26.58 | -47.63 |
| Pb1 | -53.963 | -0.09 | -14.46 | -20.15 |
| Pb2 | -54.058 | +0.01 | -14.32 | -19.06 |
| Pb3 | -54.106 | +0.06 | -14.02 | -20.16 |
| Pb4 | -54.075 | +0.02 | -14.03 | -20.65 |
| O1 | -116.943 | +0.07 | +14.21 | +24.16 |
| O2 | -117.012 | +0.14 | +14.60 | +23.65 |
| O3 | -116.917 | +0.05 | +14.12 | +24.43 |
| O4 | -116.923 | +0.05 | +13.97 | +25.32 |
| O5 | -116.627 | -0.24 | +14.16 | +24.86 |
| O6 | -116.915 | +0.05 | +14.19 | +23.81 |
| O7 | -116.491 | -0.38 | +14.40 | +24.75 |
| O8 | -116.901 | +0.03 | +14.66 | +23.22 |
| O9 | -116.827 | -0.04 | +14.31 | +24.26 |
| O10 | -116.851 | -0.02 | +14.97 | +22.67 |
| O11 | -116.707 | -0.16 | +14.47 | +23.74 |
| O12 | -117.077 | +0.21 | +15.12 | +23.16 |

The Madelung potentials are Ewald sums over point charges at the other nuclei. A higher one binds electrons more tightly, but it leaves out the atom's own charge and the shapes of its neighbours, so it need not follow small shifts. Their energy, E = ½ Σ qV, is -13.44 eV per atom with the Bader charges and -36.81 with the nominal ones.

### Ordering F1-491 (P4mm)

The cell has 60 atoms, and these vectors in Å, which fix the axes x, y and z and all fractional coordinates: a₁ = (5.4855, 0.0000, 0.0000); a₂ = (0.0000, 5.4855, 0.0000); a₃ = (0.0000, 0.0000, 23.1841). The density is that of r²SCAN+rVV10 in VASP at 600 eV, on a 4×4×1 mesh of k-points, and is tabulated on a grid of 80×80×360 points. A Hubbard U − J of 1.6 eV on the d shell of V is added, as calculated in VASP for this composition, chosen within the range tried to match HSE06's moment, and the structure is kept as it was relaxed, without a U and with the relaxation's own spins. That relaxation ended with no gap. The spins are parallel, as in the relaxation, which need not be the lowest order.

```
       N       E                     dE             d eps       ncg     rms          rms(c)
DAV:   1     0.162695627210E+05    0.16270E+05   -0.20880E+05  8160   0.254E+03
DAV:   2     0.393823766071E+04   -0.12331E+05   -0.11798E+05  9860   0.129E+03
DAV:   3     0.219229928484E+03   -0.37190E+04   -0.34730E+04 13620   0.810E+02
DAV:   4    -0.901061058997E+03   -0.11203E+04   -0.10328E+04 15200   0.531E+02
DAV:   5    -0.122915321655E+04   -0.32809E+03   -0.31556E+03 15260   0.294E+02
DAV:   6    -0.130625219144E+04   -0.77099E+02   -0.75410E+02 15360   0.170E+02    0.886E+01
DAV:   7    -0.985376886040E+03    0.32088E+03   -0.29801E+02 14160   0.119E+02    0.510E+01
DAV:   8    -0.965063211853E+03    0.20314E+02   -0.33891E+02 14890   0.899E+01    0.494E+01
DAV:   9    -0.958151025728E+03    0.69122E+01   -0.94288E+01 14650   0.733E+01    0.366E+01
DAV:  10    -0.957658457075E+03    0.49257E+00   -0.16791E+01 15210   0.270E+01    0.323E+01
DAV:  11    -0.957968711418E+03   -0.31025E+00   -0.33279E+00 15280   0.972E+00    0.320E+01
DAV:  12    -0.957760141087E+03    0.20857E+00   -0.16651E+00 14230   0.884E+00    0.307E+01
DAV:  13    -0.957844028211E+03   -0.83887E-01   -0.24122E+00 14680   0.808E+00    0.284E+01
DAV:  14    -0.957933942060E+03   -0.89914E-01   -0.77160E+00 14380   0.195E+01    0.225E+01
DAV:  15    -0.955359622201E+03    0.25743E+01   -0.54114E+00 14820   0.168E+01    0.326E+01
DAV:  16    -0.956409704023E+03   -0.10501E+01   -0.10409E+00 14880   0.815E+00    0.283E+01
DAV:  17    -0.957283175170E+03   -0.87347E+00   -0.52301E-01 14750   0.482E+00    0.186E+01
DAV:  18    -0.957819542851E+03   -0.53637E+00   -0.98877E-01 14820   0.576E+00    0.761E+00
DAV:  19    -0.957878000203E+03   -0.58457E-01   -0.28533E-01 15210   0.316E+00    0.587E+00
DAV:  20    -0.957902382280E+03   -0.24382E-01   -0.46941E-02 15310   0.140E+00    0.521E+00
DAV:  21    -0.957962557904E+03   -0.60176E-01   -0.35235E-02 15080   0.138E+00    0.474E+00
DAV:  22    -0.958001406767E+03   -0.38849E-01   -0.57513E-02 14630   0.172E+00    0.343E+00
DAV:  23    -0.958024990447E+03   -0.23584E-01   -0.40454E-02 15090   0.150E+00    0.249E+00
DAV:  24    -0.958030984331E+03   -0.59939E-02   -0.55629E-02 14670   0.169E+00    0.121E+00
DAV:  25    -0.958046944802E+03   -0.15960E-01   -0.24453E-02 15310   0.998E-01    0.992E-01
DAV:  26    -0.958048140984E+03   -0.11962E-02   -0.47595E-03 15260   0.466E-01    0.950E-01
DAV:  27    -0.958054132771E+03   -0.59918E-02   -0.45294E-03 14670   0.591E-01    0.113E+00
DAV:  28    -0.958050543369E+03    0.35894E-02   -0.18342E-03 14580   0.270E-01    0.112E+00
DAV:  29    -0.958039260334E+03    0.11283E-01   -0.19294E-02 14060   0.845E-01    0.103E+00
DAV:  30    -0.958036798572E+03    0.24618E-02   -0.14608E-02 14810   0.586E-01    0.102E+00
DAV:  31    -0.958036923267E+03   -0.12470E-03   -0.13576E-02 14770   0.568E-01    0.943E-01
DAV:  32    -0.958042095823E+03   -0.51726E-02   -0.73293E-03 14840   0.574E-01    0.957E-01
DAV:  33    -0.958048304430E+03   -0.62086E-02   -0.47476E-03 14840   0.409E-01    0.103E+00
DAV:  34    -0.958047911514E+03    0.39292E-03   -0.75669E-04 13830   0.177E-01    0.102E+00
DAV:  35    -0.958048976173E+03   -0.10647E-02   -0.17696E-03 13120   0.304E-01    0.874E-01
DAV:  36    -0.958051815411E+03   -0.28392E-02   -0.13973E-02 14200   0.608E-01    0.754E-01
DAV:  37    -0.958055462194E+03   -0.36468E-02   -0.40391E-03 15060   0.388E-01    0.710E-01
DAV:  38    -0.958056269401E+03   -0.80721E-03   -0.12557E-03 14820   0.209E-01    0.695E-01
DAV:  39    -0.958056961498E+03   -0.69210E-03   -0.46043E-04 13620   0.137E-01    0.682E-01
DAV:  40    -0.958057338172E+03   -0.37667E-03   -0.10409E-04  8630   0.868E-02    0.683E-01
DAV:  41    -0.958057813846E+03   -0.47567E-03   -0.11137E-04  8160   0.783E-02    0.687E-01
DAV:  42    -0.958057218938E+03    0.59491E-03   -0.65182E-05  7330   0.868E-02    0.688E-01
DAV:  43    -0.958054163556E+03    0.30554E-02   -0.14557E-03 10080   0.239E-01    0.697E-01
DAV:  44    -0.958051859243E+03    0.23043E-02   -0.17517E-03 13110   0.223E-01    0.716E-01
DAV:  45    -0.958049843384E+03    0.20159E-02   -0.94377E-04 11570   0.189E-01    0.735E-01
DAV:  46    -0.958047592954E+03    0.22504E-02   -0.15535E-03 11880   0.229E-01    0.746E-01
DAV:  47    -0.958046769248E+03    0.82371E-03   -0.86919E-04 11650   0.149E-01    0.738E-01
DAV:  48    -0.958045162195E+03    0.16071E-02   -0.13461E-03 11820   0.233E-01    0.715E-01
DAV:  49    -0.958044585599E+03    0.57660E-03   -0.12119E-03 13240   0.168E-01    0.710E-01
DAV:  50    -0.958043876078E+03    0.70952E-03   -0.12114E-03 11030   0.219E-01    0.693E-01
DAV:  51    -0.958043560401E+03    0.31568E-03   -0.52695E-04 11640   0.103E-01    0.683E-01
DAV:  52    -0.958042464076E+03    0.10963E-02   -0.56793E-04  9310   0.146E-01    0.672E-01
DAV:  53    -0.958041898227E+03    0.56585E-03   -0.70788E-04 12130   0.123E-01    0.657E-01
DAV:  54    -0.958041972513E+03   -0.74286E-04   -0.11747E-04  8570   0.603E-02    0.652E-01
DAV:  55    -0.958041913130E+03    0.59383E-04   -0.28588E-05  6020   0.386E-02    0.650E-01
DAV:  56    -0.958041112685E+03    0.80045E-03   -0.11099E-03  9760   0.186E-01    0.627E-01
DAV:  57    -0.958040872627E+03    0.24006E-03   -0.22360E-04  8970   0.111E-01    0.633E-01
DAV:  58    -0.958040053118E+03    0.81951E-03   -0.15539E-03 10240   0.194E-01    0.625E-01
DAV:  59    -0.958040064633E+03   -0.11515E-04   -0.24087E-04 10330   0.668E-02    0.624E-01
DAV:  60    -0.958039226817E+03    0.83782E-03   -0.29774E-04  7980   0.107E-01    0.616E-01
DAV:  61    -0.958039285952E+03   -0.59134E-04   -0.89298E-05  8600   0.424E-02    0.615E-01
DAV:  62    -0.958039301415E+03   -0.15463E-04   -0.18258E-04  7680   0.976E-02    0.620E-01
DAV:  63    -0.958038014998E+03    0.12864E-02   -0.55483E-04  9040   0.171E-01    0.614E-01
DAV:  64    -0.958037750265E+03    0.26473E-03   -0.58132E-04 10450   0.148E-01    0.587E-01
DAV:  65    -0.958036021026E+03    0.17292E-02   -0.22766E-03 12260   0.243E-01    0.558E-01
DAV:  66    -0.958036184819E+03   -0.16379E-03   -0.43608E-04 11720   0.991E-02    0.541E-01
DAV:  67    -0.958036328485E+03   -0.14367E-03   -0.16606E-04  9790   0.783E-02    0.524E-01
DAV:  68    -0.958035413457E+03    0.91503E-03   -0.98617E-04 11220   0.164E-01    0.489E-01
DAV:  69    -0.958035274034E+03    0.13942E-03   -0.20425E-04  9370   0.681E-02    0.483E-01
DAV:  70    -0.958035097390E+03    0.17664E-03   -0.63601E-05  6330   0.486E-02    0.478E-01
DAV:  71    -0.958034803261E+03    0.29413E-03   -0.19377E-04  7110   0.683E-02    0.468E-01
DAV:  72    -0.958034932037E+03   -0.12878E-03   -0.59924E-05  7100   0.667E-02    0.473E-01
DAV:  73    -0.958035059750E+03   -0.12771E-03   -0.30977E-05  5370   0.367E-02    0.478E-01
DAV:  74    -0.958034971648E+03    0.88102E-04   -0.15138E-05  4640   0.445E-02    0.475E-01
DAV:  75    -0.958035015903E+03   -0.44255E-04   -0.83820E-06  4590   0.308E-02    0.479E-01
DAV:  76    -0.958034676776E+03    0.33913E-03   -0.18263E-04  7260   0.981E-02    0.461E-01
DAV:  77    -0.958028026556E+03    0.66502E-02   -0.34734E-01 13860   0.272E+00    0.601E-01
DAV:  78    -0.958035518786E+03   -0.74922E-02   -0.24147E-02 13660   0.604E-01    0.487E-01
DAV:  79    -0.958035896788E+03   -0.37800E-03   -0.19288E-03 14480   0.247E-01    0.488E-01
DAV:  80    -0.958035919706E+03   -0.22918E-04   -0.24813E-04 10970   0.827E-02    0.488E-01
DAV:  81    -0.958036000228E+03   -0.80522E-04   -0.48325E-05  6780   0.492E-02    0.496E-01
DAV:  82    -0.958035580621E+03    0.41961E-03   -0.15525E-04  7090   0.803E-02    0.462E-01
DAV:  83    -0.958036375861E+03   -0.79524E-03   -0.50606E-04  7480   0.131E-01    0.524E-01
DAV:  84    -0.958036302451E+03    0.73410E-04   -0.69053E-05  7920   0.401E-02    0.524E-01
DAV:  85    -0.958036388552E+03   -0.86102E-04   -0.26504E-05  5580   0.455E-02    0.528E-01
DAV:  86    -0.958036274220E+03    0.11433E-03   -0.78457E-04  9800   0.157E-01    0.510E-01
DAV:  87    -0.958034851441E+03    0.14228E-02   -0.40575E-03 13310   0.294E-01    0.395E-01
DAV:  88    -0.958034978206E+03   -0.12677E-03   -0.40785E-04 12870   0.825E-02    0.384E-01
DAV:  89    -0.958034970359E+03    0.78467E-05   -0.25531E-05  6310   0.410E-02
   1 F= -.95803497E+03 E0= -.95799329E+03  d E =-.833706E-01  mag=    11.9988
```

This is critic2's table, with the atoms in order of atomic number. Volumes are in bohr³, each of 0.14818 Å³. The last column has the valence electrons in each basin, and the columns cp, ncp and mult, which label the sites, aren't used. Nor are Pop and Lap, the sums of the whole density and its Laplacian, which the cusps spoil.

```
* Integrated atomic properties
# Integrable properties 1 to 4
# Id   cp   ncp   Name  Z   mult     Volume            Pop             Lap          electrons
  1    1    1      O    8   --   7.72931456E+01  9.45291663E+00 -2.09554321E+00  7.25174781E+00
  2    2    2      O    8   --   7.52278401E+01  9.44317691E+00 -2.88849759E+00  7.21744287E+00
  3    3    3      O    8   --   7.62789150E+01  9.24084373E+00 -9.64058247E+00  7.24820728E+00
  4    4    4      O    8   --   7.74323181E+01  9.40492594E+00 -7.67846634E+00  7.25056061E+00
  5    5    5      O    8   --   7.75174220E+01  9.40274358E+00  1.99216708E+01  7.24225050E+00
  6    6    6      O    8   --   7.69851271E+01  9.33834301E+00 -2.04269109E+00  7.25974428E+00
  7    7    3      O    8   --   7.62789150E+01  9.24084373E+00 -9.64058250E+00  7.24820728E+00
  8    8    7      O    8   --   7.62042391E+01  9.27264545E+00 -2.81594569E+02  7.24654425E+00
  9    9    8      O    8   --   7.62917780E+01  9.38868775E+00 -7.07575911E-01  7.24370457E+00
  10   10   6      O    8   --   7.69851271E+01  9.33834301E+00 -2.04269109E+00  7.25974428E+00
  11   11   9      O    8   --   7.74644500E+01  9.31162047E+00  2.32110823E+00  7.26222581E+00
  12   12   10     O    8   --   7.51619144E+01  9.48084373E+00 -7.74337858E-01  7.23400817E+00
  13   13   8      O    8   --   7.62917780E+01  9.38868775E+00 -7.07575914E-01  7.24370457E+00
  14   14   11     O    8   --   7.62183292E+01  9.25292884E+00  2.00233273E+00  7.22885936E+00
  15   15   1      O    8   --   7.72931456E+01  9.45291663E+00 -2.09554322E+00  7.25174781E+00
  16   16   10     O    8   --   7.51619144E+01  9.48084373E+00 -7.74337857E-01  7.23400817E+00
  17   17   12     O    8   --   7.66174891E+01  9.58951323E+00 -5.01150412E+01  7.27691804E+00
  18   18   4      O    8   --   7.74323181E+01  9.40492594E+00 -7.67846627E+00  7.25056061E+00
  19   19   1      O    8   --   7.72931456E+01  9.45291663E+00 -2.09554322E+00  7.25174781E+00
  20   20   2      O    8   --   7.52278401E+01  9.44317691E+00 -2.88849759E+00  7.21744287E+00
  21   21   3      O    8   --   7.62789150E+01  9.24084373E+00 -9.64058251E+00  7.24820728E+00
  22   22   4      O    8   --   7.74323181E+01  9.40492594E+00 -7.67846626E+00  7.25056061E+00
  23   23   5      O    8   --   7.75174220E+01  9.40274358E+00  1.99216708E+01  7.24225050E+00
  24   24   6      O    8   --   7.69851271E+01  9.33834301E+00 -2.04269109E+00  7.25974428E+00
  25   25   3      O    8   --   7.62789150E+01  9.24084373E+00 -9.64058248E+00  7.24820728E+00
  26   26   7      O    8   --   7.62042391E+01  9.27264545E+00 -2.81594570E+02  7.24654425E+00
  27   27   8      O    8   --   7.62917780E+01  9.38868775E+00 -7.07575913E-01  7.24370457E+00
  28   28   6      O    8   --   7.69851271E+01  9.33834301E+00 -2.04269110E+00  7.25974428E+00
  29   29   9      O    8   --   7.74644500E+01  9.31162047E+00  2.32110818E+00  7.26222581E+00
  30   30   10     O    8   --   7.51619144E+01  9.48084373E+00 -7.74337856E-01  7.23400817E+00
  31   31   8      O    8   --   7.62917780E+01  9.38868775E+00 -7.07575911E-01  7.24370457E+00
  32   32   11     O    8   --   7.62183292E+01  9.25292884E+00  2.00233273E+00  7.22885936E+00
  33   33   1      O    8   --   7.72931456E+01  9.45291663E+00 -2.09554321E+00  7.25174781E+00
  34   34   10     O    8   --   7.51619144E+01  9.48084373E+00 -7.74337857E-01  7.23400817E+00
  35   35   12     O    8   --   7.66174891E+01  9.58951323E+00 -5.01150412E+01  7.27691804E+00
  36   36   4      O    8   --   7.74323181E+01  9.40492594E+00 -7.67846633E+00  7.25056061E+00
  37   37   13     V    23  --   4.48346923E+01  2.09907792E+01 -5.44753908E-02  1.07715582E+01
  38   38   14     V    23  --   4.56007042E+01  2.27652576E+01 -6.00487719E-01  1.08020693E+01
  39   39   15     V    23  --   4.63895521E+01  3.61074107E+01  6.94608897E-01  1.08329537E+01
  40   40   16     V    23  --   4.49281041E+01  2.85010143E+01 -3.06636481E+00  1.07751652E+01
  41   41   17     V    23  --   4.61113622E+01  2.24109990E+01 -1.12177641E-01  1.08165331E+01
  42   42   18     V    23  --   4.63188171E+01  2.42299892E+01 -1.88570874E-01  1.08276447E+01
  43   43   13     V    23  --   4.48346923E+01  2.09907792E+01 -5.44753905E-02  1.07715582E+01
  44   44   14     V    23  --   4.56007042E+01  2.27652576E+01 -6.00487719E-01  1.08020693E+01
  45   45   15     V    23  --   4.63895521E+01  3.61074107E+01  6.94608894E-01  1.08329537E+01
  46   46   16     V    23  --   4.49281041E+01  2.85010143E+01 -3.06636481E+00  1.07751652E+01
  47   47   17     V    23  --   4.61113622E+01  2.24109990E+01 -1.12177642E-01  1.08165331E+01
  48   48   18     V    23  --   4.63188171E+01  2.42299892E+01 -1.88570873E-01  1.08276447E+01
  49   49   19     Sr   38  --   1.01296649E+02  4.08599488E+01 -1.06402216E+01  8.37473416E+00
  50   50   20     Sr   38  --   1.00703569E+02  4.04187391E+01 -3.97563424E+00  8.38279792E+00
  51   51   21     Sr   38  --   1.02286935E+02  9.02550229E+01 -7.65783596E+00  8.37535467E+00
  52   52   22     Sr   38  --   1.00513961E+02  9.79918906E+01 -3.19601926E+01  8.38088065E+00
  53   53   23     Ba   56  --   1.29649962E+02  5.38767967E+01  5.74383841E+00  8.43849782E+00
  54   54   24     Ba   56  --   1.28490506E+02  1.39097350E+02  3.27388722E+01  8.44788875E+00
  55   55   25     Ba   56  --   1.30083125E+02  9.80357351E+01  2.07624945E+01  8.43896947E+00
  56   56   26     Ba   56  --   1.30439169E+02  2.58705666E+02  6.90554245E+01  8.44312033E+00
  57   57   27     Pb   82  --   1.19845276E+02  8.05629541E+01  5.44117996E+00  1.45384543E+01
  58   58   28     Pb   82  --   1.21545809E+02  2.05496119E+03  6.26335896E+02  1.45472455E+01
  59   59   29     Pb   82  --   1.18502859E+02  8.10050066E+01  6.42406045E+00  1.45410993E+01
  60   60   30     Pb   82  --   1.19863632E+02  8.07612261E+01  6.84983373E+00  1.45387028E+01
------------------------------------------------------------------------------------------------
  Sum                            4.70786025E+03  3.76431393E+03 -2.84332735E-09  5.15999967E+02
```

critic2 took 5.1 s, reading the grids included, with 16 threads (AMD EPYC).

The basins hold 516.000 of the cell's 516 valence electrons, and fill 697.63 of its 697.63 Å³. An atom's charge is the valence count that the calculation gives it, less the electrons N in its basin. Its radius is that of a sphere of the basin's volume.

The moments are sums of VASP's spin density in soft-edged spheres round the atoms, as large as can be without overlapping (radii V 0.86 Å). They miss the spin between the spheres, so they can lie below VASP's projected moments.

| Site | Atoms | Fractional position | Valence | N | Charge (e) | Volume (Å³) | Radius (Å) | Moment in a sphere (μB) |
| --- | --- | --- | --- | --- | --- | --- | --- | --- |
| Ba1 | 1 | 0.500 0.500 0.582 | 10 | 8.438 | +1.562 | 19.21 | 1.66 | 0.00 |
| Ba2 | 1 | 0.500 0.500 0.750 | 10 | 8.448 | +1.552 | 19.04 | 1.66 | 0.00 |
| Ba3 | 1 | 0.500 0.500 0.084 | 10 | 8.439 | +1.561 | 19.28 | 1.66 | -0.01 |
| Ba4 | 1 | 0.000 0.000 0.083 | 10 | 8.443 | +1.557 | 19.33 | 1.66 | 0.00 |
| Sr1 | 1 | 0.500 0.500 0.916 | 10 | 8.375 | +1.625 | 15.01 | 1.53 | 0.00 |
| Sr2 | 1 | 0.500 0.500 0.416 | 10 | 8.383 | +1.617 | 14.92 | 1.53 | 0.00 |
| Sr3 | 1 | 0.000 0.000 0.750 | 10 | 8.375 | +1.625 | 15.16 | 1.54 | 0.00 |
| Sr4 | 1 | 0.000 0.000 0.417 | 10 | 8.381 | +1.619 | 14.89 | 1.53 | 0.00 |
| V1 | 2 | 0.500 0.000 0.335 | 13 | 10.772 | +2.228 | 6.64 | 1.17 | +0.80, +0.80 |
| V2 | 2 | 0.500 0.000 0.498 | 13 | 10.802 | +2.198 | 6.76 | 1.17 | +0.86, +0.86 |
| V3 | 2 | 0.500 0.000 0.667 | 13 | 10.833 | +2.167 | 6.87 | 1.18 | +0.94, +0.94 |
| V4 | 2 | 0.000 0.500 0.834 | 13 | 10.775 | +2.225 | 6.66 | 1.17 | +0.79, +0.79 |
| V5 | 2 | 0.000 0.500 0.998 | 13 | 10.816 | +2.184 | 6.83 | 1.18 | +0.89, +0.89 |
| V6 | 2 | 0.000 0.500 0.169 | 13 | 10.828 | +2.172 | 6.86 | 1.18 | +0.94, +0.94 |
| Pb1 | 1 | 0.500 0.500 0.251 | 16 | 14.539 | +1.461 | 17.76 | 1.62 | -0.01 |
| Pb2 | 1 | 0.000 0.000 0.583 | 16 | 14.547 | +1.453 | 18.01 | 1.63 | -0.01 |
| Pb3 | 1 | 0.000 0.000 0.915 | 16 | 14.541 | +1.459 | 17.56 | 1.61 | -0.01 |
| Pb4 | 1 | 0.000 0.000 0.251 | 16 | 14.539 | +1.461 | 17.76 | 1.62 | -0.01 |
| O1 | 4 | 0.750 0.750 0.336 | 6 | 7.252 | -1.252 | 11.45 | 1.40 | -0.02, -0.02, -0.02, -0.02 |
| O2 | 2 | 0.000 0.500 0.253 | 6 | 7.217 | -1.217 | 11.15 | 1.39 | -0.06, -0.06 |
| O3 | 4 | 0.754 0.246 0.667 | 6 | 7.248 | -1.248 | 11.30 | 1.39 | -0.06, -0.06, -0.06, -0.06 |
| O4 | 4 | 0.751 0.751 0.497 | 6 | 7.251 | -1.251 | 11.47 | 1.40 | -0.05, -0.05, -0.05, -0.05 |
| O5 | 2 | 0.000 0.500 0.416 | 6 | 7.242 | -1.242 | 11.49 | 1.40 | -0.06, -0.06 |
| O6 | 4 | 0.751 0.249 0.834 | 6 | 7.260 | -1.260 | 11.41 | 1.40 | -0.01, -0.01, -0.01, -0.01 |
| O7 | 2 | 0.000 0.500 0.582 | 6 | 7.247 | -1.247 | 11.29 | 1.39 | -0.05, -0.05 |
| O8 | 4 | 0.749 0.251 0.997 | 6 | 7.244 | -1.244 | 11.31 | 1.39 | -0.06, -0.06, -0.06, -0.06 |
| O9 | 2 | 0.000 0.500 0.751 | 6 | 7.262 | -1.262 | 11.48 | 1.40 | -0.05, -0.05 |
| O10 | 4 | 0.750 0.250 0.170 | 6 | 7.234 | -1.234 | 11.14 | 1.39 | -0.06, -0.06, -0.06, -0.06 |
| O11 | 2 | 0.000 0.500 0.915 | 6 | 7.229 | -1.229 | 11.29 | 1.39 | -0.06, -0.06 |
| O12 | 2 | 0.000 0.500 0.083 | 6 | 7.277 | -1.277 | 11.35 | 1.39 | -0.05, -0.05 |

For an error bar the charges were found again in r²SCAN+U with lighter settings: 500 eV, a 2×2×1 mesh, a grid of 72×72×288 points and no rVV10.

```
* Integrated atomic properties
# Integrable properties 1 to 4
# Id   cp   ncp   Name  Z   mult     Volume            Pop             Lap          electrons
  1    1    1      O    8   --   7.75085805E+01  9.34584530E+00 -1.15963540E+00  7.25166591E+00
  2    2    2      O    8   --   7.46416456E+01  9.31775926E+00 -2.71075606E+00  7.20907086E+00
  3    3    3      O    8   --   7.65572092E+01  9.28684929E+00  9.32365591E+00  7.25794873E+00
  4    4    4      O    8   --   7.76843570E+01  9.56498123E+00  1.15653961E+01  7.25880348E+00
  5    5    5      O    8   --   7.66346927E+01  9.52351838E+00  2.60533758E+01  7.22552905E+00
  6    6    6      O    8   --   7.70620874E+01  9.42025401E+00  6.43688214E-02  7.25311738E+00
  7    7    3      O    8   --   7.65572092E+01  9.28684929E+00  9.32365575E+00  7.25794873E+00
  8    8    7      O    8   --   7.57832293E+01  9.26467883E+00 -2.59710261E+02  7.24346003E+00
  9    9    8      O    8   --   7.65985440E+01  9.42751619E+00 -1.18843256E+00  7.25410688E+00
  10   10   6      O    8   --   7.70620874E+01  9.42025401E+00  6.43688312E-02  7.25311738E+00
  11   11   9      O    8   --   7.67592064E+01  9.34853218E+00 -1.82426418E+01  7.24966865E+00
  12   12   10     O    8   --   7.54015678E+01  9.49353500E+00 -2.23565559E+00  7.24213839E+00
  13   13   8      O    8   --   7.65985440E+01  9.42751619E+00 -1.18843255E+00  7.25410688E+00
  14   14   11     O    8   --   7.54541090E+01  9.22897965E+00  9.77245323E-01  7.21232877E+00
  15   15   1      O    8   --   7.75085805E+01  9.34584530E+00 -1.15963541E+00  7.25166591E+00
  16   16   10     O    8   --   7.54015678E+01  9.49353500E+00 -2.23565559E+00  7.24213839E+00
  17   17   12     O    8   --   7.62408510E+01  9.80611977E+00 -1.17839522E+02  7.27436106E+00
  18   18   4      O    8   --   7.76843570E+01  9.56498123E+00  1.15653959E+01  7.25880348E+00
  19   19   1      O    8   --   7.75085805E+01  9.34584530E+00 -1.15963541E+00  7.25166591E+00
  20   20   2      O    8   --   7.46416456E+01  9.31775926E+00 -2.71075606E+00  7.20907086E+00
  21   21   3      O    8   --   7.65572092E+01  9.28684929E+00  9.32365576E+00  7.25794873E+00
  22   22   4      O    8   --   7.76843570E+01  9.56498123E+00  1.15653959E+01  7.25880348E+00
  23   23   5      O    8   --   7.66346927E+01  9.52351838E+00  2.60533758E+01  7.22552905E+00
  24   24   6      O    8   --   7.70620874E+01  9.42025401E+00  6.43688330E-02  7.25311738E+00
  25   25   3      O    8   --   7.65572092E+01  9.28684929E+00  9.32365592E+00  7.25794873E+00
  26   26   7      O    8   --   7.57832293E+01  9.26467883E+00 -2.59710261E+02  7.24346003E+00
  27   27   8      O    8   --   7.65985440E+01  9.42751619E+00 -1.18843255E+00  7.25410688E+00
  28   28   6      O    8   --   7.70620874E+01  9.42025401E+00  6.43688225E-02  7.25311738E+00
  29   29   9      O    8   --   7.67592064E+01  9.34853218E+00 -1.82426418E+01  7.24966865E+00
  30   30   10     O    8   --   7.54015678E+01  9.49353500E+00 -2.23565559E+00  7.24213839E+00
  31   31   8      O    8   --   7.65985440E+01  9.42751619E+00 -1.18843256E+00  7.25410688E+00
  32   32   11     O    8   --   7.54541090E+01  9.22897965E+00  9.77245323E-01  7.21232877E+00
  33   33   1      O    8   --   7.75085805E+01  9.34584530E+00 -1.15963540E+00  7.25166591E+00
  34   34   10     O    8   --   7.54015678E+01  9.49353500E+00 -2.23565559E+00  7.24213839E+00
  35   35   12     O    8   --   7.62408510E+01  9.80611977E+00 -1.17839522E+02  7.27436106E+00
  36   36   4      O    8   --   7.76843570E+01  9.56498123E+00  1.15653961E+01  7.25880348E+00
  37   37   13     V    23  --   4.49663518E+01  2.04290156E+01 -2.01952477E-01  1.07800347E+01
  38   38   14     V    23  --   4.55297325E+01  2.05866265E+01  2.76679235E-01  1.07987596E+01
  39   39   15     V    23  --   4.64051649E+01  4.51732252E+01 -1.56224646E+00  1.08379245E+01
  40   40   16     V    23  --   4.51199197E+01  3.34553288E+01  3.29757334E+00  1.07820805E+01
  41   41   17     V    23  --   4.60898552E+01  2.05148794E+01 -3.24460664E-01  1.08214338E+01
  42   42   18     V    23  --   4.63072142E+01  2.10420288E+01  1.78023862E-01  1.08286590E+01
  43   43   13     V    23  --   4.49663518E+01  2.04290156E+01 -2.01952477E-01  1.07800347E+01
  44   44   14     V    23  --   4.55297325E+01  2.05866265E+01  2.76679234E-01  1.07987596E+01
  45   45   15     V    23  --   4.64051649E+01  4.51732252E+01 -1.56224645E+00  1.08379245E+01
  46   46   16     V    23  --   4.51199197E+01  3.34553288E+01  3.29757334E+00  1.07820805E+01
  47   47   17     V    23  --   4.60898552E+01  2.05148794E+01 -3.24460665E-01  1.08214338E+01
  48   48   18     V    23  --   4.63072142E+01  2.10420288E+01  1.78023862E-01  1.08286590E+01
  49   49   19     Sr   38  --   1.01571338E+02  4.42263066E+01 -1.43153968E+01  8.37745376E+00
  50   50   20     Sr   38  --   1.00941588E+02  4.35350287E+01 -8.99422242E+00  8.38254166E+00
  51   51   21     Sr   38  --   1.02531899E+02  1.20501710E+02 -1.55886335E+02  8.37576315E+00
  52   52   22     Sr   38  --   1.00760261E+02  1.32440378E+02 -1.82651394E+02  8.38105049E+00
  53   53   23     Ba   56  --   1.29793686E+02  5.43934784E+01  9.52364825E+00  8.43742615E+00
  54   54   24     Ba   56  --   1.28569032E+02  1.87600742E+02  7.58473328E+01  8.44412017E+00
  55   55   25     Ba   56  --   1.30211017E+02  1.24151910E+02  4.40188366E+01  8.43910748E+00
  56   56   26     Ba   56  --   1.30490753E+02  3.72246042E+02  1.76619537E+02  8.43589441E+00
  57   57   27     Pb   82  --   1.19881113E+02  7.88927073E+01  7.01468045E+00  1.45298946E+01
  58   58   28     Pb   82  --   1.21597865E+02  3.13138664E+03  6.50866004E+02  1.45404973E+01
  59   59   29     Pb   82  --   1.18473334E+02  7.74798705E+01  3.62033710E+01  1.45297429E+01
  60   60   30     Pb   82  --   1.19925032E+02  7.79218551E+01  3.58930349E+01  1.45287531E+01
------------------------------------------------------------------------------------------------
  Sum                            4.70786025E+03  5.10631398E+03 -4.23474944E-09  5.15999989E+02
```

critic2 took 3.6 s, reading the grids included, with 16 threads (AMD EPYC).

The error bar is the size of the change in each element's mean. It covers the settings, but neither the functional nor the choice of how to divide space.

| Element | First run (e) | Lighter settings (e) | ± |
| --- | --- | --- | --- |
| Ba | +1.558 | +1.561 | 0.003 |
| Sr | +1.622 | +1.621 | 0.001 |
| V | +2.196 | +2.192 | 0.004 |
| Pb | +1.459 | +1.468 | 0.009 |
| O | -1.247 | -1.247 | 0.000 |

Hirshfeld's rule divides space otherwise. It shares the density at each point among the atoms in proportion to their free, neutral densities, and usually gives smaller charges. Here it was applied to the smooth valence density of the first run.

```
* Integrated atomic properties
# Integrable properties 1 to 4
# Id   cp   ncp   Name  Z   mult     Volume            Pop             Lap          electrons
  1    1    1      O    8   --   4.98507110E+01  8.52375355E+00 -2.59080402E+00  6.32411652E+00
  2    2    2      O    8   --   4.91702243E+01  8.54096646E+00 -2.50063713E+00  6.31646221E+00
  3    3    3      O    8   --   4.93293459E+01  8.29506970E+00 -2.60753699E+00  6.30452546E+00
  4    4    4      O    8   --   4.97387962E+01  8.45912429E+00 -2.65549878E+00  6.30695830E+00
  5    5    5      O    8   --   4.93130142E+01  8.44940307E+00 -2.66092978E+00  6.29180983E+00
  6    6    6      O    8   --   4.94645316E+01  8.39021474E+00 -2.63034283E+00  6.31348193E+00
  7    7    3      O    8   --   4.93293459E+01  8.29506970E+00 -2.60753699E+00  6.30452546E+00
  8    8    7      O    8   --   4.94934159E+01  8.33889262E+00 -2.87219082E+00  6.31484255E+00
  9    9    8      O    8   --   4.93920328E+01  8.44617577E+00 -2.65648299E+00  6.30327541E+00
  10   10   6      O    8   --   4.94645316E+01  8.39021474E+00 -2.63034283E+00  6.31348193E+00
  11   11   9      O    8   --   4.94634533E+01  8.34630902E+00 -2.69506111E+00  6.29968835E+00
  12   12   10     O    8   --   4.91797375E+01  8.55648254E+00 -2.60478362E+00  6.31107315E+00
  13   13   8      O    8   --   4.93920328E+01  8.44617577E+00 -2.65648299E+00  6.30327541E+00
  14   14   11     O    8   --   4.90744549E+01  8.32026165E+00 -2.56342647E+00  6.29853471E+00
  15   15   1      O    8   --   4.98507110E+01  8.52375355E+00 -2.59080402E+00  6.32411652E+00
  16   16   10     O    8   --   4.91797375E+01  8.55648254E+00 -2.60478362E+00  6.31107315E+00
  17   17   12     O    8   --   4.96580146E+01  8.62791198E+00 -2.78801382E+00  6.31780464E+00
  18   18   4      O    8   --   4.97387962E+01  8.45912429E+00 -2.65549878E+00  6.30695830E+00
  19   19   1      O    8   --   4.98507110E+01  8.52375355E+00 -2.59080402E+00  6.32411652E+00
  20   20   2      O    8   --   4.91702243E+01  8.54096646E+00 -2.50063713E+00  6.31646221E+00
  21   21   3      O    8   --   4.93293459E+01  8.29506970E+00 -2.60753699E+00  6.30452546E+00
  22   22   4      O    8   --   4.97387962E+01  8.45912429E+00 -2.65549878E+00  6.30695830E+00
  23   23   5      O    8   --   4.93130142E+01  8.44940307E+00 -2.66092978E+00  6.29180983E+00
  24   24   6      O    8   --   4.94645316E+01  8.39021474E+00 -2.63034283E+00  6.31348193E+00
  25   25   3      O    8   --   4.93293459E+01  8.29506970E+00 -2.60753699E+00  6.30452546E+00
  26   26   7      O    8   --   4.94934159E+01  8.33889262E+00 -2.87219082E+00  6.31484255E+00
  27   27   8      O    8   --   4.93920328E+01  8.44617577E+00 -2.65648299E+00  6.30327541E+00
  28   28   6      O    8   --   4.94645316E+01  8.39021474E+00 -2.63034283E+00  6.31348193E+00
  29   29   9      O    8   --   4.94634533E+01  8.34630902E+00 -2.69506111E+00  6.29968835E+00
  30   30   10     O    8   --   4.91797375E+01  8.55648254E+00 -2.60478362E+00  6.31107315E+00
  31   31   8      O    8   --   4.93920328E+01  8.44617577E+00 -2.65648299E+00  6.30327541E+00
  32   32   11     O    8   --   4.90744549E+01  8.32026165E+00 -2.56342647E+00  6.29853471E+00
  33   33   1      O    8   --   4.98507110E+01  8.52375355E+00 -2.59080402E+00  6.32411652E+00
  34   34   10     O    8   --   4.91797375E+01  8.55648254E+00 -2.60478362E+00  6.31107315E+00
  35   35   12     O    8   --   4.96580146E+01  8.62791198E+00 -2.78801382E+00  6.31780464E+00
  36   36   4      O    8   --   4.97387962E+01  8.45912429E+00 -2.65549878E+00  6.30695830E+00
  37   37   13     V    23  --   9.38390470E+01  2.27630325E+01  4.46049024E+00  1.25272044E+01
  38   38   14     V    23  --   9.40108683E+01  2.44908346E+01  4.27125815E+00  1.25116535E+01
  39   39   15     V    23  --   9.37984602E+01  3.78128604E+01  3.94580366E+00  1.25214896E+01
  40   40   16     V    23  --   9.33120499E+01  3.02434066E+01  4.12237316E+00  1.25011507E+01
  41   41   17     V    23  --   9.36597523E+01  2.41230001E+01  4.20254709E+00  1.25120605E+01
  42   42   18     V    23  --   9.34731986E+01  2.59633352E+01  4.32694560E+00  1.25429256E+01
  43   43   13     V    23  --   9.38390470E+01  2.27630325E+01  4.46049024E+00  1.25272044E+01
  44   44   14     V    23  --   9.40108683E+01  2.44908346E+01  4.27125815E+00  1.25116535E+01
  45   45   15     V    23  --   9.37984602E+01  3.78128604E+01  3.94580366E+00  1.25214896E+01
  46   46   16     V    23  --   9.33120499E+01  3.02434066E+01  4.12237316E+00  1.25011507E+01
  47   47   17     V    23  --   9.36597523E+01  2.41230001E+01  4.20254709E+00  1.25120605E+01
  48   48   18     V    23  --   9.34731986E+01  2.59633352E+01  4.32694560E+00  1.25429256E+01
  49   49   19     Sr   38  --   1.40238880E+02  4.21213931E+01  4.23609923E+00  9.63729560E+00
  50   50   20     Sr   38  --   1.39772202E+02  4.16634714E+01  4.14063960E+00  9.63193148E+00
  51   51   21     Sr   38  --   1.40470492E+02  9.14852227E+01  4.14866643E+00  9.60825558E+00
  52   52   22     Sr   38  --   1.40024231E+02  9.92474708E+01  4.20436548E+00  9.64049857E+00
  53   53   23     Ba   56  --   1.65245633E+02  5.51495799E+01  5.03598905E+00  9.71538489E+00
  54   54   24     Ba   56  --   1.63653362E+02  1.40325105E+02  4.54334503E+00  9.68638007E+00
  55   55   25     Ba   56  --   1.64482829E+02  9.92687189E+01  4.72677766E+00  9.67962676E+00
  56   56   26     Ba   56  --   1.64779002E+02  2.59943468E+02  4.11356638E+00  9.68757190E+00
  57   57   27     Pb   82  --   1.46970319E+02  8.13678120E+01  2.45741003E+00  1.53627663E+01
  58   58   28     Pb   82  --   1.46564391E+02  2.05568591E+03  2.15031424E+00  1.52958925E+01
  59   59   29     Pb   82  --   1.44242579E+02  8.17654101E+01  2.26005362E+00  1.53255887E+01
  60   60   30     Pb   82  --   1.47063800E+02  8.15666517E+01  2.46625258E+00  1.53637978E+01
------------------------------------------------------------------------------------------------
  Sum                            4.70786025E+03  3.76431393E+03 -6.97632352E-09  5.15999967E+02
```

critic2 took 17.8 s, reading the grids included, with 16 threads (AMD EPYC).

| Element | Valence | Mean N | Hirshfeld charge (e) | Bader charge (e) |
| --- | --- | --- | --- | --- |
| Ba | 10 | 9.692 | +0.308 | +1.558 |
| Sr | 10 | 9.630 | +0.371 | +1.622 |
| V | 13 | 12.519 | +0.481 | +2.196 |
| Pb | 16 | 15.337 | +0.663 | +1.459 |
| O | 6 | 6.309 | -0.309 | -1.247 |

The nominal charges are oxidation states that were assumed with the composition, and not calculated, so they need not be this structure's. Against them the mean Bader charges are Ba +1.56 for +2 (78%), Sr +1.62 for +2 (81%), V +2.20 for +4 (55%), Pb +1.46 for +2 (73%) and O -1.25 for -2 (62%).

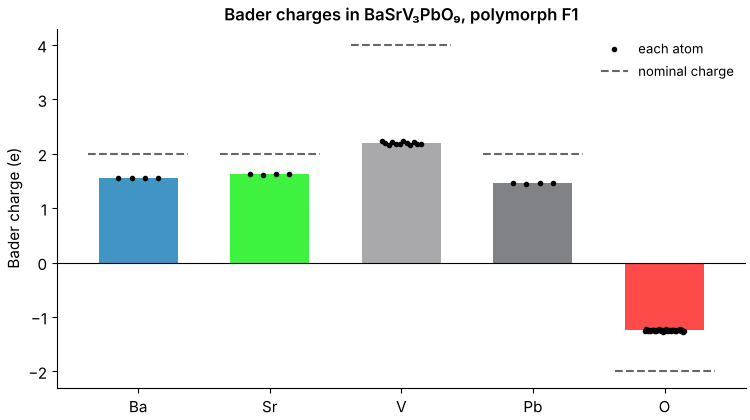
Ordering F1-491 (P4mm). The Bader charge of each atom (dots) and each element's mean (bars), with the assumed nominal charges (dashed).

Neighbours are pairs with no third atom in the sphere that they span, and within 1.2 times either atom's nearest distance, with each distance scaled by the two covalent radii. A contact with under a fifth of the density of the densest one between the same elements is left out, as is one whose line dips twice. Along each pair's straight line the density of all electrons was interpolated, and its least value found. That lies close to the bond critical point of an unbent bond. It is low where closed shells touch, and higher where electrons are shared. Its place divides the distance into two radii.

| Pair | Distance (Å) | In the cell | Least density (e/Å³) | First radius (Å) | Second radius (Å) |
| --- | --- | --- | --- | --- | --- |
| V1–O5 | 1.886 | 2 | 0.807 | 0.94 | 0.94 |
| V4–O11 | 1.893 | 2 | 0.797 | 0.95 | 0.95 |
| V2–O5 | 1.895 | 2 | 0.777 | 0.95 | 0.95 |
| V1–O2 | 1.909 | 2 | 0.763 | 0.95 | 0.95 |
| V4–O9 | 1.917 | 2 | 0.751 | 0.96 | 0.96 |
| V5–O11 | 1.919 | 2 | 0.730 | 0.96 | 0.96 |
| V1–O1 | 1.940 | 8 | 0.698 | 0.97 | 0.97 |
| V2–O4 | 1.940 | 8 | 0.698 | 0.97 | 0.97 |
| V3–O3 | 1.940 | 8 | 0.695 | 0.97 | 0.97 |
| V4–O6 | 1.940 | 8 | 0.698 | 0.97 | 0.97 |
| V5–O8 | 1.940 | 8 | 0.697 | 0.97 | 0.97 |
| V6–O10 | 1.940 | 8 | 0.695 | 0.97 | 0.97 |
| V6–O2 | 1.940 | 2 | 0.690 | 0.97 | 0.97 |
| V2–O7 | 1.947 | 2 | 0.684 | 0.97 | 0.97 |
| V3–O9 | 1.953 | 2 | 0.666 | 0.96 | 1.00 |
| V3–O7 | 1.964 | 2 | 0.650 | 0.96 | 1.00 |
| V5–O12 | 1.976 | 2 | 0.635 | 0.97 | 1.01 |
| V6–O12 | 1.983 | 2 | 0.621 | 0.97 | 1.01 |
| Ba1–O7 | 2.743 | 4 | 0.202 | 1.48 | 1.26 |
| Ba2–O9 | 2.743 | 4 | 0.201 | 1.48 | 1.26 |
| Ba3–O12 | 2.743 | 4 | 0.204 | 1.48 | 1.26 |
| Ba4–O12 | 2.743 | 4 | 0.203 | 1.48 | 1.26 |
| Ba2–O6 | 2.750 | 4 | 0.199 | 1.49 | 1.26 |
| Ba2–O3 | 2.755 | 4 | 0.197 | 1.49 | 1.27 |
| Ba1–O4 | 2.773 | 4 | 0.189 | 1.50 | 1.28 |
| Ba3–O10 | 2.781 | 4 | 0.185 | 1.50 | 1.28 |
| Ba1–O3 | 2.784 | 4 | 0.185 | 1.50 | 1.28 |
| Ba3–O8 | 2.784 | 4 | 0.184 | 1.50 | 1.28 |
| Ba4–O10 | 2.788 | 4 | 0.183 | 1.51 | 1.28 |
| Ba4–O8 | 2.791 | 4 | 0.183 | 1.51 | 1.28 |
| Pb3–O6 | 2.696 | 4 | 0.205 | 1.43 | 1.27 |
| Pb1–O10 | 2.713 | 4 | 0.197 | 1.44 | 1.28 |
| Pb4–O10 | 2.713 | 4 | 0.197 | 1.44 | 1.28 |
| Pb3–O8 | 2.723 | 4 | 0.195 | 1.44 | 1.28 |
| Pb2–O3 | 2.724 | 4 | 0.193 | 1.44 | 1.28 |
| Pb1–O2 | 2.743 | 4 | 0.185 | 1.45 | 1.29 |
| Pb3–O11 | 2.743 | 4 | 0.184 | 1.45 | 1.29 |
| Pb4–O2 | 2.743 | 4 | 0.184 | 1.45 | 1.29 |
| Pb1–O1 | 2.755 | 4 | 0.183 | 1.46 | 1.29 |
| Pb4–O1 | 2.755 | 4 | 0.183 | 1.46 | 1.29 |
| Sr4–O4 | 2.681 | 4 | 0.166 | 1.39 | 1.29 |
| Sr2–O1 | 2.685 | 4 | 0.165 | 1.40 | 1.29 |
| Sr1–O8 | 2.694 | 4 | 0.161 | 1.40 | 1.29 |
| Sr4–O1 | 2.699 | 4 | 0.160 | 1.40 | 1.30 |
| Sr2–O4 | 2.703 | 4 | 0.159 | 1.41 | 1.30 |
| Sr3–O3 | 2.713 | 4 | 0.154 | 1.41 | 1.30 |
| Sr1–O6 | 2.722 | 4 | 0.153 | 1.42 | 1.31 |
| Sr3–O6 | 2.739 | 4 | 0.147 | 1.40 | 1.34 |
| Sr1–O11 | 2.743 | 4 | 0.143 | 1.43 | 1.32 |
| Sr2–O5 | 2.743 | 4 | 0.143 | 1.43 | 1.32 |
| Sr3–O9 | 2.743 | 4 | 0.145 | 1.43 | 1.32 |
| Sr4–O5 | 2.743 | 4 | 0.143 | 1.43 | 1.32 |
| Ba2–V3 | 3.358 | 4 | 0.099 | 1.75 | 1.61 |
| Ba1–V3 | 3.372 | 4 | 0.097 | 1.75 | 1.62 |
| Ba3–V6 | 3.380 | 4 | 0.096 | 1.76 | 1.62 |
| Ba4–V5 | 3.380 | 4 | 0.095 | 1.76 | 1.62 |
| Ba1–Pb2 | 3.879 | 4 | 0.045 | 1.94 | 1.94 |
| Ba4–Pb3 | 3.897 | 1 | 0.044 | 1.95 | 1.95 |
| Ba1–Ba2 | 3.897 | 1 | 0.042 | 1.95 | 1.95 |
| Sr2–Pb1 | 3.814 | 1 | 0.042 | 1.79 | 2.02 |
| Sr3–Pb3 | 3.825 | 1 | 0.041 | 1.80 | 2.03 |
| Sr4–Pb4 | 3.832 | 1 | 0.041 | 1.80 | 2.03 |
| Sr4–Pb2 | 3.861 | 1 | 0.039 | 1.81 | 2.05 |
| Ba2–Sr1 | 3.842 | 1 | 0.039 | 2.04 | 1.81 |
| Ba1–Sr2 | 3.853 | 1 | 0.038 | 2.04 | 1.81 |

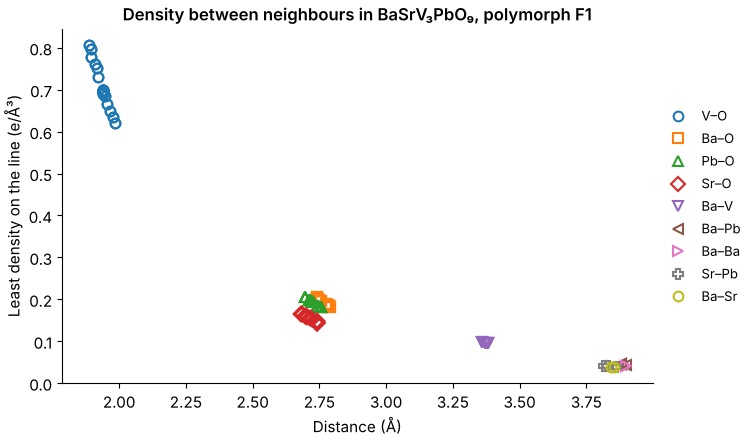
Ordering F1-491 (P4mm). The least electron density on the straight line between each pair of neighbours, against their distance.

This is the density in e/Å³ along the densest contact of each pair of elements, against the share of the way from the first atom to the second.

| Share | V–O, 1.89 Å | Ba–O, 2.74 Å | Pb–O, 2.70 Å | Sr–O, 2.68 Å | Ba–V, 3.36 Å | Ba–Pb, 3.88 Å | Ba–Ba, 3.90 Å | Sr–Pb, 3.81 Å | Ba–Sr, 3.84 Å |
| --- | --- | --- | --- | --- | --- | --- | --- | --- | --- |
| 0.15 | 16.5 | 24.5 | 25.2 | 12 | 10.1 | 5.11 | 5 | 3.55 | 5.33 |
| 0.20 | 11.5 | 6.7 | 10.9 | 4.14 | 2.88 | 1.87 | 1.85 | 1.71 | 1.92 |
| 0.25 | 7.56 | 2.69 | 4.6 | 2.48 | 1.49 | 0.937 | 0.924 | 0.703 | 0.97 |
| 0.30 | 4.32 | 1.58 | 2 | 1.43 | 0.813 | 0.43 | 0.423 | 0.266 | 0.451 |
| 0.35 | 2.37 | 0.973 | 0.946 | 0.771 | 0.417 | 0.188 | 0.185 | 0.107 | 0.2 |
| 0.40 | 1.36 | 0.579 | 0.5 | 0.407 | 0.216 | 0.0885 | 0.0862 | 0.0561 | 0.0938 |
| 0.45 | 0.923 | 0.348 | 0.299 | 0.232 | 0.129 | 0.053 | 0.0504 | 0.0426 | 0.0537 |
| 0.50 | 0.807 | 0.233 | 0.217 | 0.169 | 0.101 | 0.0452 | 0.0418 | 0.044 | 0.0405 |
| 0.55 | 0.9 | 0.205 | 0.21 | 0.18 | 0.103 | 0.0534 | 0.0508 | 0.0568 | 0.04 |
| 0.60 | 1.18 | 0.255 | 0.271 | 0.256 | 0.125 | 0.082 | 0.0869 | 0.0895 | 0.0537 |
| 0.65 | 1.66 | 0.395 | 0.419 | 0.419 | 0.173 | 0.153 | 0.186 | 0.168 | 0.103 |
| 0.70 | 2.41 | 0.691 | 0.727 | 0.742 | 0.301 | 0.331 | 0.425 | 0.363 | 0.257 |
| 0.75 | 3.52 | 1.29 | 1.35 | 1.38 | 0.735 | 0.823 | 0.926 | 0.895 | 0.682 |
| 0.80 | 5.01 | 2.44 | 2.5 | 2.56 | 2.23 | 2.43 | 1.85 | 2.63 | 1.67 |
| 0.85 | 6.87 | 4.42 | 4.48 | 4.55 | 6.59 | 8.32 | 5 | 8.85 | 3.5 |

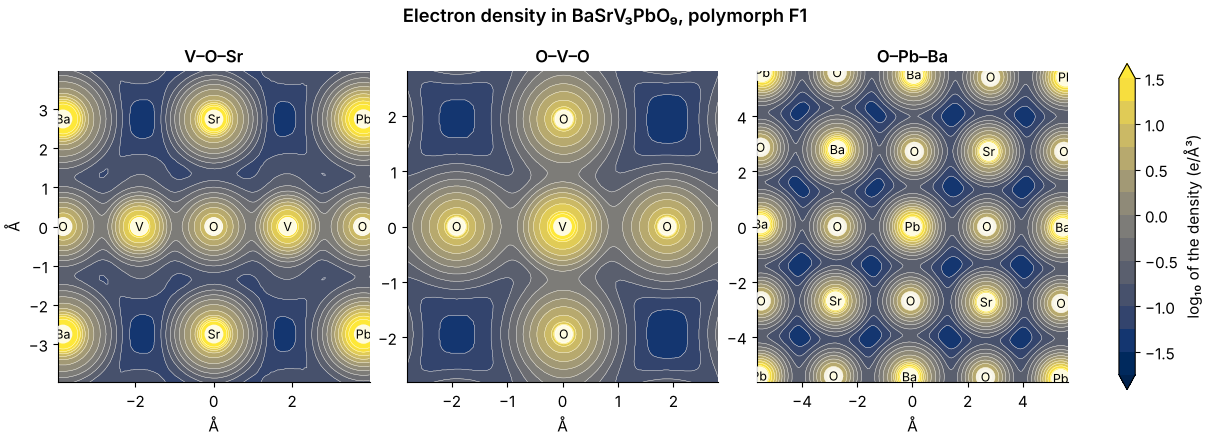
Ordering F1-491 (P4mm). The density of all electrons in planes through V–O–Sr, O–V–O and O–Pb–Ba, with contours a quarter of a decade apart. Atoms within 0.35 Å of a plane are labelled.

The electron localisation function, ELF, is near 1 where electrons pair, 0.5 in a uniform gas, and near 0 between closed shells. It was found from the smooth valence orbitals, as the mean of the two spins', on a grid of 36×36×140 points, so it is only qualitative near a nucleus, and means nothing inside the cores. These are its values along the same lines.

| Share | V–O | Ba–O | Pb–O | Sr–O | Ba–V | Ba–Pb | Ba–Ba | Sr–Pb | Ba–Sr |
| --- | --- | --- | --- | --- | --- | --- | --- | --- | --- |
| 0.25 | 0.80 | 0.88 | 0.18 | 0.89 | 0.90 | 0.88 | 0.88 | 0.80 | 0.88 |
| 0.30 | 0.73 | 0.90 | 0.32 | 0.87 | 0.84 | 0.74 | 0.74 | 0.43 | 0.75 |
| 0.35 | 0.57 | 0.87 | 0.41 | 0.78 | 0.64 | 0.37 | 0.37 | 0.09 | 0.40 |
| 0.40 | 0.34 | 0.73 | 0.37 | 0.47 | 0.26 | 0.07 | 0.08 | 0.02 | 0.09 |
| 0.45 | 0.18 | 0.42 | 0.21 | 0.14 | 0.07 | 0.02 | 0.02 | 0.01 | 0.02 |
| 0.50 | 0.20 | 0.14 | 0.12 | 0.06 | 0.04 | 0.02 | 0.01 | 0.02 | 0.01 |
| 0.55 | 0.40 | 0.09 | 0.13 | 0.10 | 0.04 | 0.03 | 0.02 | 0.04 | 0.01 |
| 0.60 | 0.65 | 0.22 | 0.29 | 0.34 | 0.06 | 0.08 | 0.07 | 0.10 | 0.02 |
| 0.65 | 0.80 | 0.52 | 0.56 | 0.64 | 0.07 | 0.21 | 0.38 | 0.23 | 0.09 |
| 0.70 | 0.83 | 0.75 | 0.75 | 0.79 | 0.10 | 0.37 | 0.74 | 0.38 | 0.43 |
| 0.75 | 0.81 | 0.83 | 0.83 | 0.84 | 0.29 | 0.43 | 0.88 | 0.43 | 0.79 |

| Pair | Mean ELF where the density is least |
| --- | --- |
| V–O | 0.19 |
| Ba–O | 0.08 |
| Pb–O | 0.10 |
| Sr–O | 0.05 |
| Ba–V | 0.04 |
| Ba–Pb | 0.02 |
| Ba–Ba | 0.01 |
| Sr–Pb | 0.01 |
| Ba–Sr | 0.01 |

Its maxima above 0.6 that lie over 0.45 Å from every nucleus mark bonding pairs, lone pairs, or the closed outer shell of an anion or a cation. One this close to a heavy atom can lie inside its core. In a void with almost no density the function is unreliable. Those over 0.5 Å beyond the nearest atom's covalent radius aren't listed. This is the highest beside each site.

| Nearest site | ELF | Fractional position | Distance (Å) | Next nearest | Its distance (Å) |
| --- | --- | --- | --- | --- | --- |
| Ba2 | 0.90 | 0.500 0.500 0.714 | 0.83 | O3 | 2.25 |
| Ba4 | 0.90 | 0.972 0.972 0.050 | 0.80 | O8 | 2.12 |
| Ba3 | 0.90 | 0.500 0.472 0.050 | 0.80 | O8 | 2.20 |
| Ba1 | 0.90 | 0.611 0.583 0.571 | 0.80 | O4 | 2.10 |
| Sr3 | 0.89 | 0.000 0.972 0.721 | 0.68 | O3 | 2.20 |
| Sr1 | 0.89 | 0.389 0.444 0.914 | 0.68 | O11 | 2.16 |
| Sr2 | 0.89 | 0.500 0.500 0.386 | 0.70 | O1 | 2.26 |
| Sr4 | 0.89 | 0.056 0.111 0.414 | 0.68 | O5 | 2.16 |
| O6 | 0.85 | 0.333 0.694 0.843 | 0.60 | V4 | 1.92 |
| O12 | 0.85 | 0.500 0.889 0.086 | 0.61 | V6 | 2.02 |
| O11 | 0.85 | 0.111 0.500 0.914 | 0.61 | V4 | 1.97 |
| O4 | 0.85 | 0.806 0.806 0.479 | 0.60 | V2 | 2.04 |
| O3 | 0.85 | 0.194 0.194 0.686 | 0.59 | V3 | 2.04 |
| O8 | 0.85 | 0.306 0.306 0.979 | 0.60 | V5 | 2.04 |
| O7 | 0.85 | 0.500 0.111 0.579 | 0.61 | V2 | 1.97 |
| O1 | 0.84 | 0.194 0.833 0.343 | 0.57 | V1 | 1.92 |
| O9 | 0.84 | 0.000 0.611 0.750 | 0.61 | V3 | 2.03 |
| O5 | 0.84 | 0.111 0.500 0.414 | 0.61 | V1 | 1.94 |
| O2 | 0.84 | 0.472 0.000 0.229 | 0.58 | V6 | 1.39 |
| O10 | 0.84 | 0.194 0.194 0.186 | 0.57 | V6 | 2.02 |

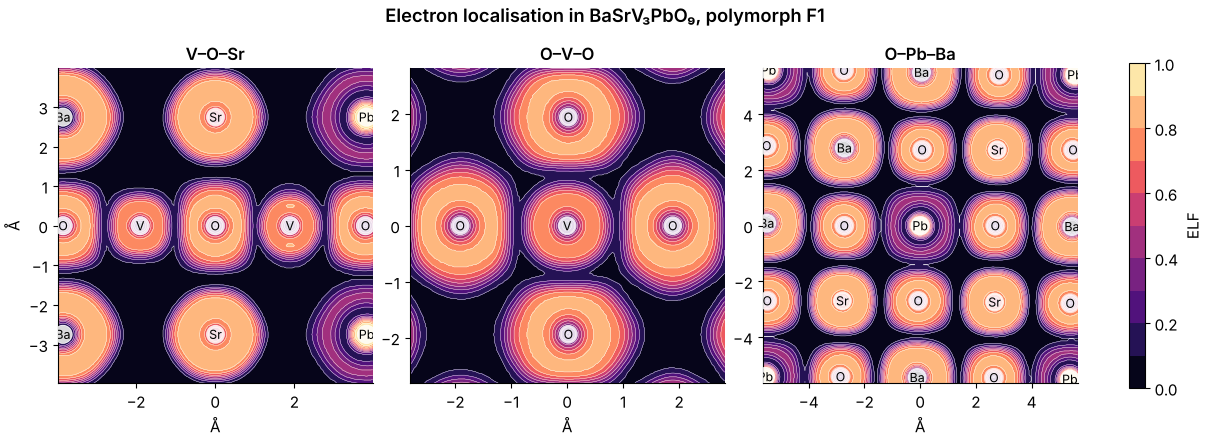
Ordering F1-491 (P4mm). The electron localisation function of the valence electrons in planes through V–O–Sr, O–V–O and O–Pb–Ba. Atoms within 0.35 Å of a plane are labelled, and values inside their cores mean nothing. Any specks or ragged edges where the density is low are numerical noise.

VASP averages an electron's electrostatic energy in the smooth density over a small sphere round each nucleus. Between atoms of one element, a lower energy tends to bind the core electrons more tightly. It isn't a core level, which also feels exchange and correlation, and the true shape of the atom's own shells inside its sphere. So calculated core levels can split by more or less. These are VASP's values in eV, with the atoms in order of atomic number.

```
 average (electrostatic) potential at core
       1-116.7116       2-117.0429       3-116.8743       4-116.8923       5-117.0748
       6-116.6556       7-116.8743       8-116.8325       9-116.8478      10-116.6556
      11-116.8721      12-116.9065      13-116.8478      14-117.0235      15-116.7116
      16-116.9065      17-116.6023      18-116.8923      19-116.7116      20-117.0429
      21-116.8743      22-116.8923      23-117.0748      24-116.6556      25-116.8743
      26-116.8325      27-116.8478      28-116.6556      29-116.8721      30-116.9065
      31-116.8478      32-117.0235      33-116.7116      34-116.9065      35-116.6023
      36-116.8923      37-101.2258      38-101.2184      39-100.9729      40-101.2035
      41-101.0803      42-100.9664      43-101.2258      44-101.2184      45-100.9729
      46-101.2035      47-101.0803      48-100.9664      49 -57.3949      50 -57.4016
      51 -57.4884      52 -57.3454      53 -83.5637      54 -83.4391      55 -83.5631
      56 -83.5955      57 -53.9856      58 -54.1206      59 -53.8804      60 -53.9861
```

| Site | Energy at the core (eV) | Below the element's mean (eV) | Madelung potential of the Bader charges (V) | Of the nominal charges (V) |
| --- | --- | --- | --- | --- |
| Ba1 | -83.564 | +0.02 | -14.54 | -19.36 |
| Ba2 | -83.439 | -0.10 | -14.66 | -19.67 |
| Ba3 | -83.563 | +0.02 | -14.64 | -18.94 |
| Ba4 | -83.596 | +0.06 | -14.58 | -18.83 |
| Sr1 | -57.395 | -0.01 | -15.52 | -20.42 |
| Sr2 | -57.402 | -0.01 | -15.19 | -21.31 |
| Sr3 | -57.488 | +0.08 | -15.47 | -20.16 |
| Sr4 | -57.345 | -0.06 | -15.29 | -21.41 |
| V1 | -101.226 | +0.11 | -26.72 | -47.04 |
| V2 | -101.218 | +0.11 | -26.35 | -46.58 |
| V3 | -100.973 | -0.14 | -26.15 | -45.39 |
| V4 | -101.204 | +0.09 | -26.89 | -46.46 |
| V5 | -101.080 | -0.03 | -26.33 | -45.53 |
| V6 | -100.966 | -0.14 | -26.15 | -45.14 |
| Pb1 | -53.986 | -0.01 | -14.25 | -20.05 |
| Pb2 | -54.121 | +0.13 | -14.15 | -19.80 |
| Pb3 | -53.880 | -0.11 | -14.49 | -20.40 |
| Pb4 | -53.986 | -0.01 | -14.26 | -20.07 |
| O1 | -116.712 | -0.13 | +14.65 | +23.18 |
| O2 | -117.043 | +0.20 | +14.05 | +24.14 |
| O3 | -116.874 | +0.03 | +14.30 | +24.39 |
| O4 | -116.892 | +0.05 | +14.62 | +23.45 |
| O5 | -117.075 | +0.23 | +14.98 | +23.45 |
| O6 | -116.656 | -0.19 | +14.54 | +23.72 |
| O7 | -116.832 | -0.01 | +14.27 | +24.10 |
| O8 | -116.848 | 0.00 | +14.27 | +24.31 |
| O9 | -116.872 | +0.03 | +14.60 | +24.12 |
| O10 | -116.906 | +0.06 | +14.13 | +24.62 |
| O11 | -117.023 | +0.18 | +14.28 | +24.14 |
| O12 | -116.602 | -0.24 | +14.49 | +24.42 |

The Madelung potentials are Ewald sums over point charges at the other nuclei. A higher one binds electrons more tightly, but it leaves out the atom's own charge and the shapes of its neighbours, so it need not follow small shifts. Their energy, E = ½ Σ qV, is -13.49 eV per atom with the Bader charges and -36.81 with the nominal ones.

### Ordering F1-131 (P4/mmm)

The cell has 60 atoms, and these vectors in Å, which fix the axes x, y and z and all fractional coordinates: a₁ = (5.4845, 0.0000, 0.0000); a₂ = (0.0000, 5.4845, 0.0000); a₃ = (0.0000, 0.0000, 23.1919). The density is that of r²SCAN+rVV10 in VASP at 600 eV, on a 6×6×2 mesh of k-points, and is tabulated on a grid of 80×80×360 points. A Hubbard U − J of 1.6 eV on the d shell of V is added, as calculated in VASP for this composition, chosen within the range tried to match HSE06's moment, and the structure is kept as it was relaxed, without a U and with the relaxation's own spins. That relaxation ended with no gap. The spins are parallel, as in the relaxation, which need not be the lowest order.

```
       N       E                     dE             d eps       ncg     rms          rms(c)
DAV:   1     0.165476885128E+05    0.16548E+05   -0.20649E+05 27078   0.256E+03
DAV:   2     0.406747618340E+04   -0.12480E+05   -0.11966E+05 32552   0.129E+03
DAV:   3     0.275181495863E+03   -0.37923E+04   -0.35413E+04 45256   0.826E+02
DAV:   4    -0.871455470905E+03   -0.11466E+04   -0.10527E+04 50248   0.543E+02
DAV:   5    -0.122024747956E+04   -0.34879E+03   -0.33323E+03 50144   0.307E+02
DAV:   6    -0.130690872255E+04   -0.86661E+02   -0.84911E+02 50720   0.181E+02    0.882E+01
DAV:   7    -0.994084966143E+03    0.31282E+03   -0.32062E+02 47280   0.123E+02    0.552E+01
DAV:   8    -0.961685736374E+03    0.32399E+02   -0.22173E+02 49424   0.799E+01    0.441E+01
DAV:   9    -0.958427543631E+03    0.32582E+01   -0.10599E+02 49632   0.657E+01    0.392E+01
DAV:  10    -0.955875044085E+03    0.25525E+01   -0.35484E+01 48424   0.481E+01    0.293E+01
DAV:  11    -0.956329128947E+03   -0.45408E+00   -0.79212E+00 48400   0.241E+01    0.250E+01
DAV:  12    -0.959452693607E+03   -0.31236E+01   -0.86393E+00 48568   0.237E+01    0.278E+01
DAV:  13    -0.958388538362E+03    0.10642E+01   -0.12090E+01 46072   0.340E+01    0.181E+01
DAV:  14    -0.957383238965E+03    0.10053E+01   -0.50868E+00 49320   0.130E+01    0.100E+01
DAV:  15    -0.957661705161E+03   -0.27847E+00   -0.70661E-01 48800   0.595E+00    0.623E+00
DAV:  16    -0.957833485748E+03   -0.17178E+00   -0.36936E-01 48952   0.379E+00    0.332E+00
DAV:  17    -0.957932091068E+03   -0.98605E-01   -0.15862E-01 48944   0.217E+00    0.309E+00
DAV:  18    -0.957972178218E+03   -0.40087E-01   -0.45034E-02 48304   0.170E+00    0.196E+00
DAV:  19    -0.957985111863E+03   -0.12934E-01   -0.47268E-02 48808   0.162E+00    0.997E-01
DAV:  20    -0.957992192985E+03   -0.70811E-02   -0.17102E-02 47024   0.948E-01    0.104E+00
DAV:  21    -0.958002012024E+03   -0.98190E-02   -0.16861E-02 47576   0.810E-01    0.774E-01
DAV:  22    -0.958007859106E+03   -0.58471E-02   -0.13327E-02 48920   0.725E-01    0.579E-01
DAV:  23    -0.958013453144E+03   -0.55940E-02   -0.12102E-02 49224   0.725E-01    0.487E-01
DAV:  24    -0.958016336373E+03   -0.28832E-02   -0.46213E-03 47504   0.379E-01    0.443E-01
DAV:  25    -0.958018071483E+03   -0.17351E-02   -0.13010E-03 45720   0.189E-01    0.425E-01
DAV:  26    -0.958018459818E+03   -0.38833E-03   -0.31722E-04 34488   0.111E-01    0.419E-01
DAV:  27    -0.958015967415E+03    0.24924E-02   -0.16117E-03 36880   0.304E-01    0.428E-01
DAV:  28    -0.958014983781E+03    0.98363E-03   -0.14260E-03 42888   0.215E-01    0.453E-01
DAV:  29    -0.958014931392E+03    0.52389E-04   -0.26167E-04 38024   0.921E-02    0.446E-01
DAV:  30    -0.958015655250E+03   -0.72386E-03   -0.11400E-03 32208   0.186E-01    0.419E-01
DAV:  31    -0.958017997204E+03   -0.23420E-02   -0.37668E-03 42800   0.389E-01    0.377E-01
DAV:  32    -0.958019385072E+03   -0.13879E-02   -0.14503E-03 44760   0.185E-01    0.363E-01
DAV:  33    -0.958024799837E+03   -0.54148E-02   -0.13967E-02 44160   0.641E-01    0.372E-01
DAV:  34    -0.958030342071E+03   -0.55422E-02   -0.32425E-02 46600   0.922E-01    0.388E-01
DAV:  35    -0.958032349395E+03   -0.20073E-02   -0.53484E-03 48992   0.388E-01    0.283E-01
DAV:  36    -0.958033673794E+03   -0.13244E-02   -0.27540E-03 46392   0.292E-01    0.265E-01
DAV:  37    -0.958033776032E+03   -0.10224E-03   -0.62424E-04 45152   0.169E-01    0.259E-01
DAV:  38    -0.958034185263E+03   -0.40923E-03   -0.17109E-04 28848   0.913E-02    0.273E-01
DAV:  39    -0.958032501426E+03    0.16838E-02   -0.15870E-03 33800   0.259E-01    0.252E-01
DAV:  40    -0.958031970344E+03    0.53108E-03   -0.25958E-03 42888   0.346E-01    0.236E-01
DAV:  41    -0.958030729302E+03    0.12410E-02   -0.63965E-03 44536   0.414E-01    0.236E-01
DAV:  42    -0.958030997514E+03   -0.26821E-03   -0.22907E-03 44008   0.352E-01    0.178E-01
DAV:  43    -0.958031641304E+03   -0.64379E-03   -0.38211E-03 45680   0.329E-01    0.133E-01
DAV:  44    -0.958031731133E+03   -0.89828E-04   -0.52620E-04 42176   0.126E-01    0.123E-01
DAV:  45    -0.958031928340E+03   -0.19721E-03   -0.38449E-04 27912   0.134E-01    0.119E-01
DAV:  46    -0.958032538819E+03   -0.61048E-03   -0.38442E-03 42120   0.260E-01    0.176E-01
DAV:  47    -0.958032276740E+03    0.26208E-03   -0.46671E-04 40224   0.115E-01    0.158E-01
DAV:  48    -0.958031684795E+03    0.59194E-03   -0.21558E-03 33696   0.211E-01    0.114E-01
DAV:  49    -0.958031183038E+03    0.50176E-03   -0.21871E-03 41904   0.198E-01    0.113E-01
DAV:  50    -0.958031041459E+03    0.14158E-03   -0.48059E-04 35584   0.101E-01    0.123E-01
DAV:  51    -0.958031457129E+03   -0.41567E-03   -0.47219E-04 31744   0.150E-01    0.128E-01
DAV:  52    -0.958032308438E+03   -0.85131E-03   -0.60873E-03 42096   0.307E-01    0.178E-01
DAV:  53    -0.958031451063E+03    0.85738E-03   -0.45116E-03 40472   0.275E-01    0.128E-01
DAV:  54    -0.958028561175E+03    0.28899E-02   -0.13481E-02 42912   0.523E-01    0.274E-01
DAV:  55    -0.958029046840E+03   -0.48566E-03   -0.19524E-03 43760   0.138E-01    0.310E-01
DAV:  56    -0.958029361535E+03   -0.31469E-03   -0.13541E-04 30744   0.710E-02    0.298E-01
DAV:  57    -0.958029441620E+03   -0.80085E-04   -0.24749E-05 20688   0.322E-02    0.295E-01
DAV:  58    -0.958029216501E+03    0.22512E-03   -0.23066E-05 19448   0.470E-02    0.302E-01
DAV:  59    -0.958028739111E+03    0.47739E-03   -0.14578E-04 25368   0.709E-02    0.327E-01
DAV:  60    -0.958028166650E+03    0.57246E-03   -0.39628E-04 36696   0.921E-02    0.366E-01
DAV:  61    -0.958027456048E+03    0.71060E-03   -0.23604E-04 27960   0.856E-02    0.415E-01
DAV:  62    -0.958028076221E+03   -0.62017E-03   -0.11953E-04 24472   0.864E-02    0.383E-01
DAV:  63    -0.958028092893E+03   -0.16672E-04   -0.26167E-05 21104   0.285E-02
   1 F= -.95802809E+03 E0= -.95799334E+03  d E =-.695023E-01  mag=    11.9986
```

This is critic2's table, with the atoms in order of atomic number. Volumes are in bohr³, each of 0.14818 Å³. The last column has the valence electrons in each basin, and the columns cp, ncp and mult, which label the sites, aren't used. Nor are Pop and Lap, the sums of the whole density and its Laplacian, which the cusps spoil.

```
* Integrated atomic properties
# Integrable properties 1 to 4
# Id   cp   ncp   Name  Z   mult     Volume            Pop             Lap          electrons
  1    1    1      O    8   --   7.74562586E+01  9.33395460E+00  7.72359347E-02  7.25130733E+00
  2    2    2      O    8   --   7.79440275E+01  9.40018961E+00  7.73637409E+00  7.24884036E+00
  3    3    1      O    8   --   7.74562586E+01  9.33395460E+00  7.72359344E-02  7.25130733E+00
  4    4    3      O    8   --   7.49422668E+01  9.23339344E+00 -2.05035665E-01  7.23061028E+00
  5    5    4      O    8   --   7.60071141E+01  9.57336765E+00 -2.24651056E+01  7.24695353E+00
  6    6    3      O    8   --   7.49422668E+01  9.23339344E+00 -2.05035665E-01  7.23061028E+00
  7    7    5      O    8   --   7.51073615E+01  9.30030177E+00 -3.54058705E-02  7.23382323E+00
  8    8    6      O    8   --   7.55816939E+01  9.30556044E+00 -5.21075687E+00  7.24274662E+00
  9    9    5      O    8   --   7.51073615E+01  9.30030177E+00 -3.54058706E-02  7.23382323E+00
  10   10   3      O    8   --   7.49422668E+01  9.23339344E+00 -2.05035663E-01  7.23061028E+00
  11   11   6      O    8   --   7.55816939E+01  9.30556044E+00 -5.21075687E+00  7.24274662E+00
  12   12   3      O    8   --   7.49422668E+01  9.23339344E+00 -2.05035663E-01  7.23061028E+00
  13   13   1      O    8   --   7.74562586E+01  9.33395460E+00  7.72359268E-02  7.25130733E+00
  14   14   4      O    8   --   7.60071141E+01  9.57336765E+00 -2.24651056E+01  7.24695353E+00
  15   15   1      O    8   --   7.74562586E+01  9.33395460E+00  7.72359266E-02  7.25130733E+00
  16   16   7      O    8   --   7.94170740E+01  9.57720503E+00  5.59052058E-01  7.27746570E+00
  17   17   2      O    8   --   7.79440275E+01  9.40018961E+00  7.73637409E+00  7.24884036E+00
  18   18   7      O    8   --   7.94170740E+01  9.57720503E+00  5.59052057E-01  7.27746570E+00
  19   19   1      O    8   --   7.74562586E+01  9.33395460E+00  7.72359345E-02  7.25130733E+00
  20   20   2      O    8   --   7.79440275E+01  9.40018961E+00  7.73637409E+00  7.24884036E+00
  21   21   1      O    8   --   7.74562586E+01  9.33395460E+00  7.72359346E-02  7.25130733E+00
  22   22   3      O    8   --   7.49422668E+01  9.23339344E+00 -2.05035665E-01  7.23061028E+00
  23   23   4      O    8   --   7.60071141E+01  9.57336765E+00 -2.24651056E+01  7.24695353E+00
  24   24   3      O    8   --   7.49422668E+01  9.23339344E+00 -2.05035665E-01  7.23061028E+00
  25   25   5      O    8   --   7.51073615E+01  9.30030177E+00 -3.54058706E-02  7.23382323E+00
  26   26   6      O    8   --   7.55816939E+01  9.30556044E+00 -5.21075687E+00  7.24274662E+00
  27   27   5      O    8   --   7.51073615E+01  9.30030177E+00 -3.54058706E-02  7.23382323E+00
  28   28   3      O    8   --   7.49422668E+01  9.23339344E+00 -2.05035663E-01  7.23061028E+00
  29   29   6      O    8   --   7.55816939E+01  9.30556044E+00 -5.21075687E+00  7.24274662E+00
  30   30   3      O    8   --   7.49422668E+01  9.23339344E+00 -2.05035663E-01  7.23061028E+00
  31   31   1      O    8   --   7.74562586E+01  9.33395460E+00  7.72359266E-02  7.25130733E+00
  32   32   4      O    8   --   7.60071141E+01  9.57336765E+00 -2.24651056E+01  7.24695353E+00
  33   33   1      O    8   --   7.74562586E+01  9.33395460E+00  7.72359268E-02  7.25130733E+00
  34   34   7      O    8   --   7.94170740E+01  9.57720503E+00  5.59052057E-01  7.27746570E+00
  35   35   2      O    8   --   7.79440275E+01  9.40018961E+00  7.73637409E+00  7.24884036E+00
  36   36   7      O    8   --   7.94170740E+01  9.57720503E+00  5.59052058E-01  7.27746570E+00
  37   37   8      V    23  --   4.57339956E+01  2.44609105E+01 -9.06273044E-01  1.08078930E+01
  38   38   9      V    23  --   4.61341512E+01  2.10110118E+01 -7.12563840E-01  1.08186379E+01
  39   39   10     V    23  --   4.59683086E+01  3.90370409E+01  1.20401396E-01  1.08154029E+01
  40   40   9      V    23  --   4.61341512E+01  2.10110118E+01 -7.12563840E-01  1.08186379E+01
  41   41   8      V    23  --   4.57339956E+01  2.44609105E+01 -9.06273044E-01  1.08078930E+01
  42   42   11     V    23  --   4.46341841E+01  3.90162858E+01 -9.58783693E+00  1.07709800E+01
  43   43   8      V    23  --   4.57339956E+01  2.44609105E+01 -9.06273044E-01  1.08078930E+01
  44   44   9      V    23  --   4.61341512E+01  2.10110118E+01 -7.12563840E-01  1.08186379E+01
  45   45   10     V    23  --   4.59683086E+01  3.90370409E+01  1.20401396E-01  1.08154029E+01
  46   46   9      V    23  --   4.61341512E+01  2.10110118E+01 -7.12563840E-01  1.08186379E+01
  47   47   8      V    23  --   4.57339956E+01  2.44609105E+01 -9.06273044E-01  1.08078930E+01
  48   48   11     V    23  --   4.46341841E+01  3.90162858E+01 -9.58783693E+00  1.07709800E+01
  49   49   12     Sr   38  --   1.00991234E+02  3.95044435E+01 -1.10667909E+01  8.38317672E+00
  50   50   12     Sr   38  --   1.00991234E+02  3.95044435E+01 -1.10667909E+01  8.38317672E+00
  51   51   13     Sr   38  --   1.00871546E+02  3.59287466E+01 -1.29107521E+00  8.38002574E+00
  52   52   13     Sr   38  --   1.00871546E+02  3.59287466E+01 -1.29107522E+00  8.38002574E+00
  53   53   14     Ba   56  --   1.29203910E+02  1.62076911E+02  4.24559193E+01  8.44061786E+00
  54   54   15     Ba   56  --   1.28968536E+02  5.49676488E+01  7.67276857E+00  8.44335131E+00
  55   55   15     Ba   56  --   1.28968536E+02  5.49676488E+01  7.67276857E+00  8.44335131E+00
  56   56   14     Ba   56  --   1.29203910E+02  1.62076911E+02  4.24559192E+01  8.44061786E+00
  57   57   16     Pb   82  --   1.21336178E+02  8.71401138E+01  7.17057184E+00  1.45460254E+01
  58   58   17     Pb   82  --   1.20381877E+02  9.94408314E+01  7.10659899E+00  1.45400130E+01
  59   59   17     Pb   82  --   1.20381877E+02  9.94408314E+01  7.10659899E+00  1.45400130E+01
  60   60   16     Pb   82  --   1.21336178E+02  8.71401138E+01  7.17057185E+00  1.45460254E+01
------------------------------------------------------------------------------------------------
  Sum                            4.70760142E+03  1.63327701E+03 -3.05319325E-10  5.15999968E+02
```

critic2 took 4.3 s, reading the grids included, with 16 threads (Intel(R) Xeon(R) Processor).

The basins hold 516.000 of the cell's 516 valence electrons, and fill 697.59 of its 697.59 Å³. An atom's charge is the valence count that the calculation gives it, less the electrons N in its basin. Its radius is that of a sphere of the basin's volume.

The moments are sums of VASP's spin density in soft-edged spheres round the atoms, as large as can be without overlapping (radii V 0.85 Å). They miss the spin between the spheres, so they can lie below VASP's projected moments.

| Site | Atoms | Fractional position | Valence | N | Charge (e) | Volume (Å³) | Radius (Å) | Moment in a sphere (μB) |
| --- | --- | --- | --- | --- | --- | --- | --- | --- |
| Ba1 | 2 | 0.500 0.500 0.753 | 10 | 8.441 | +1.559 | 19.15 | 1.66 | 0.00, 0.00 |
| Ba2 | 2 | 0.500 0.500 0.584 | 10 | 8.443 | +1.557 | 19.11 | 1.66 | 0.00, 0.00 |
| Sr1 | 2 | 0.500 0.500 0.919 | 10 | 8.383 | +1.617 | 14.97 | 1.53 | 0.00, 0.00 |
| Sr2 | 2 | 0.000 0.000 0.918 | 10 | 8.380 | +1.620 | 14.95 | 1.53 | 0.00, 0.00 |
| V1 | 4 | 0.500 0.000 0.837 | 13 | 10.808 | +2.192 | 6.78 | 1.17 | +0.88, +0.88, +0.88, +0.88 |
| V2 | 4 | 0.500 0.000 0.668 | 13 | 10.819 | +2.181 | 6.84 | 1.18 | +0.91, +0.91, +0.91, +0.91 |
| V3 | 2 | 0.500 0.000 0.500 | 13 | 10.815 | +2.185 | 6.81 | 1.18 | +0.91, +0.91 |
| V4 | 2 | 0.500 0.000 0.000 | 13 | 10.771 | +2.229 | 6.61 | 1.16 | +0.76, +0.76 |
| Pb1 | 2 | 0.000 0.000 0.751 | 16 | 14.546 | +1.454 | 17.98 | 1.63 | -0.01, -0.01 |
| Pb2 | 2 | 0.000 0.000 0.584 | 16 | 14.540 | +1.460 | 17.84 | 1.62 | -0.01, -0.01 |
| O1 | 8 | 0.249 0.249 0.838 | 6 | 7.251 | -1.251 | 11.48 | 1.40 | -0.05, -0.05, -0.05, -0.05, -0.05, -0.05, -0.05, -0.05 |
| O2 | 4 | 0.500 0.000 0.919 | 6 | 7.249 | -1.249 | 11.55 | 1.40 | -0.05, -0.05, -0.05, -0.05 |
| O3 | 8 | 0.247 0.247 0.669 | 6 | 7.231 | -1.231 | 11.11 | 1.38 | -0.06, -0.06, -0.06, -0.06, -0.06, -0.06, -0.06, -0.06 |
| O4 | 4 | 0.500 0.000 0.753 | 6 | 7.247 | -1.247 | 11.26 | 1.39 | -0.05, -0.05, -0.05, -0.05 |
| O5 | 4 | 0.248 0.248 0.500 | 6 | 7.234 | -1.234 | 11.13 | 1.39 | -0.06, -0.06, -0.06, -0.06 |
| O6 | 4 | 0.500 0.000 0.584 | 6 | 7.243 | -1.243 | 11.20 | 1.39 | -0.05, -0.05, -0.05, -0.05 |
| O7 | 4 | 0.250 0.250 0.000 | 6 | 7.277 | -1.277 | 11.77 | 1.41 | -0.02, -0.02, -0.02, -0.02 |

For an error bar the charges were found again in r²SCAN+U with lighter settings: 500 eV, a 2×2×1 mesh, a grid of 72×72×288 points and no rVV10.

```
* Integrated atomic properties
# Integrable properties 1 to 4
# Id   cp   ncp   Name  Z   mult     Volume            Pop             Lap          electrons
  1    1    1      O    8   --   7.77612578E+01  9.27694434E+00  2.03316398E-01  7.26190020E+00
  2    2    2      O    8   --   7.71064466E+01  9.28706132E+00 -5.83287840E+00  7.23287040E+00
  3    3    1      O    8   --   7.77612578E+01  9.27694434E+00  2.03316398E-01  7.26190020E+00
  4    4    3      O    8   --   7.52146156E+01  9.20385403E+00 -2.70486613E-01  7.24066106E+00
  5    5    4      O    8   --   7.55422812E+01  9.42016149E+00 -1.28669775E+01  7.23943172E+00
  6    6    3      O    8   --   7.52146156E+01  9.20385403E+00 -2.70486613E-01  7.24066106E+00
  7    7    5      O    8   --   7.51055286E+01  9.39267099E+00 -3.23659322E-01  7.23442482E+00
  8    8    6      O    8   --   7.51365396E+01  9.35614911E+00 -7.27752724E+00  7.23135487E+00
  9    9    5      O    8   --   7.51055286E+01  9.39267099E+00 -3.23659322E-01  7.23442482E+00
  10   10   3      O    8   --   7.52146156E+01  9.20385403E+00 -2.70486613E-01  7.24066106E+00
  11   11   6      O    8   --   7.51365396E+01  9.35614911E+00 -7.27752724E+00  7.23135487E+00
  12   12   3      O    8   --   7.52146156E+01  9.20385403E+00 -2.70486613E-01  7.24066106E+00
  13   13   1      O    8   --   7.77612578E+01  9.27694434E+00  2.03316398E-01  7.26190020E+00
  14   14   4      O    8   --   7.55422812E+01  9.42016149E+00 -1.28669775E+01  7.23943172E+00
  15   15   1      O    8   --   7.77612578E+01  9.27694434E+00  2.03316398E-01  7.26190020E+00
  16   16   7      O    8   --   7.95780407E+01  9.79471401E+00  5.05930345E-01  7.27541851E+00
  17   17   2      O    8   --   7.71064466E+01  9.28706132E+00 -5.83287840E+00  7.23287040E+00
  18   18   7      O    8   --   7.95780407E+01  9.79471401E+00  5.05930345E-01  7.27541851E+00
  19   19   1      O    8   --   7.77612578E+01  9.27694434E+00  2.03316398E-01  7.26190020E+00
  20   20   2      O    8   --   7.71064466E+01  9.28706132E+00 -5.83287840E+00  7.23287040E+00
  21   21   1      O    8   --   7.77612578E+01  9.27694434E+00  2.03316398E-01  7.26190020E+00
  22   22   3      O    8   --   7.52146156E+01  9.20385403E+00 -2.70486613E-01  7.24066106E+00
  23   23   4      O    8   --   7.55422812E+01  9.42016149E+00 -1.28669775E+01  7.23943172E+00
  24   24   3      O    8   --   7.52146156E+01  9.20385403E+00 -2.70486613E-01  7.24066106E+00
  25   25   5      O    8   --   7.51055286E+01  9.39267099E+00 -3.23659322E-01  7.23442482E+00
  26   26   6      O    8   --   7.51365396E+01  9.35614911E+00 -7.27752724E+00  7.23135487E+00
  27   27   5      O    8   --   7.51055286E+01  9.39267099E+00 -3.23659322E-01  7.23442482E+00
  28   28   3      O    8   --   7.52146156E+01  9.20385403E+00 -2.70486613E-01  7.24066106E+00
  29   29   6      O    8   --   7.51365396E+01  9.35614911E+00 -7.27752724E+00  7.23135487E+00
  30   30   3      O    8   --   7.52146156E+01  9.20385403E+00 -2.70486613E-01  7.24066106E+00
  31   31   1      O    8   --   7.77612578E+01  9.27694434E+00  2.03316398E-01  7.26190020E+00
  32   32   4      O    8   --   7.55422812E+01  9.42016149E+00 -1.28669775E+01  7.23943172E+00
  33   33   1      O    8   --   7.77612578E+01  9.27694434E+00  2.03316398E-01  7.26190020E+00
  34   34   7      O    8   --   7.95780407E+01  9.79471401E+00  5.05930345E-01  7.27541851E+00
  35   35   2      O    8   --   7.71064466E+01  9.28706132E+00 -5.83287840E+00  7.23287040E+00
  36   36   7      O    8   --   7.95780407E+01  9.79471401E+00  5.05930345E-01  7.27541851E+00
  37   37   8      V    23  --   4.57067474E+01  4.03417627E+01  2.24641723E+00  1.08109936E+01
  38   38   9      V    23  --   4.61561149E+01  2.05086994E+01  1.07123627E+00  1.08254202E+01
  39   39   10     V    23  --   4.59778888E+01  4.97212304E+01 -1.48308549E+00  1.08067721E+01
  40   40   9      V    23  --   4.61561149E+01  2.05086994E+01  1.07123627E+00  1.08254202E+01
  41   41   8      V    23  --   4.57067474E+01  4.03417627E+01  2.24641723E+00  1.08109936E+01
  42   42   11     V    23  --   4.46745467E+01  4.96843846E+01  1.00750613E+01  1.07691729E+01
  43   43   8      V    23  --   4.57067474E+01  4.03417627E+01  2.24641723E+00  1.08109936E+01
  44   44   9      V    23  --   4.61561149E+01  2.05086994E+01  1.07123627E+00  1.08254202E+01
  45   45   10     V    23  --   4.59778888E+01  4.97212304E+01 -1.48308549E+00  1.08067721E+01
  46   46   9      V    23  --   4.61561149E+01  2.05086994E+01  1.07123627E+00  1.08254202E+01
  47   47   8      V    23  --   4.57067474E+01  4.03417627E+01  2.24641723E+00  1.08109936E+01
  48   48   11     V    23  --   4.46745467E+01  4.96843846E+01  1.00750613E+01  1.07691729E+01
  49   49   12     Sr   38  --   1.01226332E+02  3.51689321E+01 -2.61969206E+00  8.38356998E+00
  50   50   12     Sr   38  --   1.01226332E+02  3.51689321E+01 -2.61969206E+00  8.38356998E+00
  51   51   13     Sr   38  --   1.01119155E+02  3.63936034E+01 -2.62151279E+00  8.38046396E+00
  52   52   13     Sr   38  --   1.01119155E+02  3.63936034E+01 -2.62151279E+00  8.38046396E+00
  53   53   14     Ba   56  --   1.29366666E+02  8.47082403E+01  1.89202533E+01  8.43877455E+00
  54   54   15     Ba   56  --   1.29098177E+02  5.67010772E+01  7.34872179E+00  8.43872990E+00
  55   55   15     Ba   56  --   1.29098177E+02  5.67010772E+01  7.34872180E+00  8.43872990E+00
  56   56   14     Ba   56  --   1.29366666E+02  8.47082403E+01  1.89202533E+01  8.43877455E+00
  57   57   16     Pb   82  --   1.21375309E+02  9.39031751E+01  8.32988404E+00  1.45377014E+01
  58   58   17     Pb   82  --   1.20395745E+02  1.13459518E+02  7.27396810E+00  1.45347225E+01
  59   59   17     Pb   82  --   1.20395745E+02  1.13459518E+02  7.27396810E+00  1.45347225E+01
  60   60   16     Pb   82  --   1.21375309E+02  9.39031751E+01  8.32988404E+00  1.45377014E+01
------------------------------------------------------------------------------------------------
  Sum                            4.70760142E+03  1.61973159E+03 -2.37372788E-10  5.15999961E+02
```

critic2 took 3.5 s, reading the grids included, with 16 threads (AMD EPYC).

The error bar is the size of the change in each element's mean. It covers the settings, but neither the functional nor the choice of how to divide space.

| Element | First run (e) | Lighter settings (e) | ± |
| --- | --- | --- | --- |
| Ba | +1.558 | +1.561 | 0.003 |
| Sr | +1.618 | +1.618 | 0.000 |
| V | +2.193 | +2.192 | 0.002 |
| Pb | +1.457 | +1.464 | 0.007 |
| O | -1.246 | -1.247 | 0.001 |

Hirshfeld's rule divides space otherwise. It shares the density at each point among the atoms in proportion to their free, neutral densities, and usually gives smaller charges. Here it was applied to the smooth valence density of the first run.

```
* Integrated atomic properties
# Integrable properties 1 to 4
# Id   cp   ncp   Name  Z   mult     Volume            Pop             Lap          electrons
  1    1    1      O    8   --   4.97426792E+01  8.38768667E+00 -2.63989749E+00  6.30721174E+00
  2    2    2      O    8   --   4.93029187E+01  8.43803716E+00 -2.63790016E+00  6.28950263E+00
  3    3    1      O    8   --   4.97426792E+01  8.38768667E+00 -2.63989749E+00  6.30721174E+00
  4    4    3      O    8   --   4.91325780E+01  8.31169239E+00 -2.58043291E+00  6.31057106E+00
  5    5    4      O    8   --   4.94603146E+01  8.64141214E+00 -2.64454662E+00  6.31674215E+00
  6    6    3      O    8   --   4.91325780E+01  8.31169239E+00 -2.58043291E+00  6.31057106E+00
  7    7    5      O    8   --   4.91861838E+01  8.37778669E+00 -2.54494704E+00  6.31282318E+00
  8    8    6      O    8   --   4.93404360E+01  8.37820920E+00 -2.58018436E+00  6.31645515E+00
  9    9    5      O    8   --   4.91861838E+01  8.37778669E+00 -2.54494704E+00  6.31282318E+00
  10   10   3      O    8   --   4.91325780E+01  8.31169239E+00 -2.58043291E+00  6.31057106E+00
  11   11   6      O    8   --   4.93404360E+01  8.37820920E+00 -2.58018436E+00  6.31645515E+00
  12   12   3      O    8   --   4.91325780E+01  8.31169239E+00 -2.58043291E+00  6.31057106E+00
  13   13   1      O    8   --   4.97426792E+01  8.38768667E+00 -2.63989749E+00  6.30721174E+00
  14   14   4      O    8   --   4.94603146E+01  8.64141214E+00 -2.64454662E+00  6.31674215E+00
  15   15   1      O    8   --   4.97426792E+01  8.38768667E+00 -2.63989749E+00  6.30721174E+00
  16   16   7      O    8   --   4.99799625E+01  8.60295964E+00 -2.69454455E+00  6.30599006E+00
  17   17   2      O    8   --   4.93029187E+01  8.43803716E+00 -2.63790016E+00  6.28950263E+00
  18   18   7      O    8   --   4.99799625E+01  8.60295964E+00 -2.69454455E+00  6.30599006E+00
  19   19   1      O    8   --   4.97426792E+01  8.38768667E+00 -2.63989749E+00  6.30721174E+00
  20   20   2      O    8   --   4.93029187E+01  8.43803716E+00 -2.63790016E+00  6.28950263E+00
  21   21   1      O    8   --   4.97426792E+01  8.38768667E+00 -2.63989749E+00  6.30721174E+00
  22   22   3      O    8   --   4.91325780E+01  8.31169239E+00 -2.58043291E+00  6.31057106E+00
  23   23   4      O    8   --   4.94603146E+01  8.64141214E+00 -2.64454662E+00  6.31674215E+00
  24   24   3      O    8   --   4.91325780E+01  8.31169239E+00 -2.58043291E+00  6.31057106E+00
  25   25   5      O    8   --   4.91861838E+01  8.37778669E+00 -2.54494704E+00  6.31282318E+00
  26   26   6      O    8   --   4.93404360E+01  8.37820920E+00 -2.58018436E+00  6.31645515E+00
  27   27   5      O    8   --   4.91861838E+01  8.37778669E+00 -2.54494704E+00  6.31282318E+00
  28   28   3      O    8   --   4.91325780E+01  8.31169239E+00 -2.58043291E+00  6.31057106E+00
  29   29   6      O    8   --   4.93404360E+01  8.37820920E+00 -2.58018436E+00  6.31645515E+00
  30   30   3      O    8   --   4.91325780E+01  8.31169239E+00 -2.58043291E+00  6.31057106E+00
  31   31   1      O    8   --   4.97426792E+01  8.38768667E+00 -2.63989749E+00  6.30721174E+00
  32   32   4      O    8   --   4.94603146E+01  8.64141214E+00 -2.64454662E+00  6.31674215E+00
  33   33   1      O    8   --   4.97426792E+01  8.38768667E+00 -2.63989749E+00  6.30721174E+00
  34   34   7      O    8   --   4.99799625E+01  8.60295964E+00 -2.69454455E+00  6.30599006E+00
  35   35   2      O    8   --   4.93029187E+01  8.43803716E+00 -2.63790016E+00  6.28950263E+00
  36   36   7      O    8   --   4.99799625E+01  8.60295964E+00 -2.69454455E+00  6.30599006E+00
  37   37   8      V    23  --   9.41070287E+01  2.61830599E+01  4.18245450E+00  1.25142354E+01
  38   38   9      V    23  --   9.32523365E+01  2.27492834E+01  4.28506868E+00  1.25389724E+01
  39   39   10     V    23  --   9.32688165E+01  4.07788554E+01  3.96267536E+00  1.25392174E+01
  40   40   9      V    23  --   9.32523365E+01  2.27492834E+01  4.28506868E+00  1.25389724E+01
  41   41   8      V    23  --   9.41070287E+01  2.61830599E+01  4.18245450E+00  1.25142354E+01
  42   42   11     V    23  --   9.40868647E+01  4.07401404E+01  3.86010637E+00  1.24808048E+01
  43   43   8      V    23  --   9.41070287E+01  2.61830599E+01  4.18245450E+00  1.25142354E+01
  44   44   9      V    23  --   9.32523365E+01  2.27492834E+01  4.28506868E+00  1.25389724E+01
  45   45   10     V    23  --   9.32688165E+01  4.07788554E+01  3.96267537E+00  1.25392174E+01
  46   46   9      V    23  --   9.32523365E+01  2.27492834E+01  4.28506868E+00  1.25389724E+01
  47   47   8      V    23  --   9.41070287E+01  2.61830599E+01  4.18245450E+00  1.25142354E+01
  48   48   11     V    23  --   9.40868647E+01  4.07401404E+01  3.86010637E+00  1.24808048E+01
  49   49   12     Sr   38  --   1.39678540E+02  4.07274124E+01  4.15116090E+00  9.61161649E+00
  50   50   12     Sr   38  --   1.39678540E+02  4.07274124E+01  4.15116090E+00  9.61161649E+00
  51   51   13     Sr   38  --   1.40124931E+02  3.71630023E+01  4.19757065E+00  9.61902911E+00
  52   52   13     Sr   38  --   1.40124931E+02  3.71630023E+01  4.19757065E+00  9.61902911E+00
  53   53   14     Ba   56  --   1.64902400E+02  1.63357971E+02  4.59445318E+00  9.72598273E+00
  54   54   15     Ba   56  --   1.64284490E+02  5.62505216E+01  4.94724207E+00  9.73080544E+00
  55   55   15     Ba   56  --   1.64284490E+02  5.62505216E+01  4.94724207E+00  9.73080544E+00
  56   56   14     Ba   56  --   1.64902400E+02  1.63357971E+02  4.59445318E+00  9.72598273E+00
  57   57   16     Pb   82  --   1.46634970E+02  8.78804030E+01  2.17943672E+00  1.53091396E+01
  58   58   17     Pb   82  --   1.46060308E+02  1.00201189E+02  2.25787543E+00  1.53228153E+01
  59   59   17     Pb   82  --   1.46060308E+02  1.00201189E+02  2.25787543E+00  1.53228153E+01
  60   60   16     Pb   82  --   1.46634970E+02  8.78804030E+01  2.17943672E+00  1.53091396E+01
------------------------------------------------------------------------------------------------
  Sum                            4.70760142E+03  1.63327701E+03 -3.64199693E-09  5.15999968E+02
```

critic2 took 18.0 s, reading the grids included, with 16 threads (Intel(R) Xeon(R) Processor).

| Element | Valence | Mean N | Hirshfeld charge (e) | Bader charge (e) |
| --- | --- | --- | --- | --- |
| Ba | 10 | 9.728 | +0.272 | +1.558 |
| Sr | 10 | 9.615 | +0.385 | +1.618 |
| V | 13 | 12.521 | +0.479 | +2.193 |
| Pb | 16 | 15.316 | +0.684 | +1.457 |
| O | 6 | 6.309 | -0.309 | -1.246 |

The nominal charges are oxidation states that were assumed with the composition, and not calculated, so they need not be this structure's. Against them the mean Bader charges are Ba +1.56 for +2 (78%), Sr +1.62 for +2 (81%), V +2.19 for +4 (55%), Pb +1.46 for +2 (73%) and O -1.25 for -2 (62%).

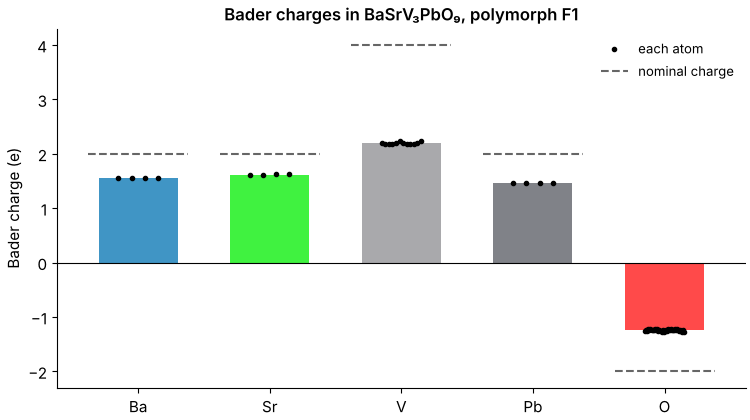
Ordering F1-131 (P4/mmm). The Bader charge of each atom (dots) and each element's mean (bars), with the assumed nominal charges (dashed).

Neighbours are pairs with no third atom in the sphere that they span, and within 1.2 times either atom's nearest distance, with each distance scaled by the two covalent radii. A contact with under a fifth of the density of the densest one between the same elements is left out, as is one whose line dips twice. Along each pair's straight line the density of all electrons was interpolated, and its least value found. That lies close to the bond critical point of an unbent bond. It is low where closed shells touch, and higher where electrons are shared. Its place divides the distance into two radii.

| Pair | Distance (Å) | In the cell | Least density (e/Å³) | First radius (Å) | Second radius (Å) |
| --- | --- | --- | --- | --- | --- |
| V4–O2 | 1.879 | 4 | 0.823 | 0.94 | 0.94 |
| V1–O2 | 1.909 | 4 | 0.750 | 0.95 | 0.95 |
| V1–O1 | 1.939 | 16 | 0.698 | 0.97 | 0.97 |
| V2–O3 | 1.939 | 16 | 0.697 | 0.97 | 0.97 |
| V3–O5 | 1.939 | 8 | 0.697 | 0.97 | 0.97 |
| V4–O7 | 1.939 | 8 | 0.700 | 0.97 | 0.97 |
| V1–O4 | 1.946 | 4 | 0.685 | 0.97 | 0.97 |
| V2–O6 | 1.948 | 4 | 0.683 | 0.95 | 0.99 |
| V3–O6 | 1.953 | 4 | 0.671 | 0.98 | 0.98 |
| V2–O4 | 1.962 | 4 | 0.658 | 0.96 | 1.00 |
| Ba1–O4 | 2.742 | 8 | 0.202 | 1.48 | 1.26 |
| Ba2–O6 | 2.742 | 8 | 0.202 | 1.48 | 1.26 |
| Ba2–O5 | 2.766 | 8 | 0.193 | 1.49 | 1.27 |
| Ba2–O3 | 2.767 | 8 | 0.191 | 1.49 | 1.27 |
| Ba1–O3 | 2.769 | 8 | 0.191 | 1.50 | 1.27 |
| Ba1–O1 | 2.772 | 8 | 0.190 | 1.50 | 1.28 |
| Pb1–O3 | 2.706 | 8 | 0.199 | 1.43 | 1.27 |
| Pb2–O5 | 2.734 | 8 | 0.189 | 1.45 | 1.28 |
| Pb2–O6 | 2.742 | 8 | 0.188 | 1.45 | 1.29 |
| Pb1–O4 | 2.743 | 8 | 0.187 | 1.45 | 1.29 |
| Pb2–O3 | 2.746 | 8 | 0.185 | 1.46 | 1.29 |
| Pb1–O1 | 2.801 | 8 | 0.167 | 1.48 | 1.32 |
| Sr2–O1 | 2.674 | 8 | 0.168 | 1.39 | 1.28 |
| Sr1–O1 | 2.695 | 8 | 0.161 | 1.40 | 1.29 |
| Sr1–O7 | 2.704 | 8 | 0.159 | 1.41 | 1.30 |
| Sr2–O7 | 2.720 | 8 | 0.153 | 1.41 | 1.31 |
| Sr1–O2 | 2.742 | 8 | 0.144 | 1.43 | 1.32 |
| Sr2–O2 | 2.742 | 8 | 0.143 | 1.43 | 1.32 |
| Ba1–V1 | 3.360 | 8 | 0.098 | 1.75 | 1.61 |
| Ba2–V2 | 3.363 | 8 | 0.098 | 1.75 | 1.61 |
| Ba2–Ba2 | 3.909 | 1 | 0.042 | 1.95 | 1.95 |
| Ba1–Ba2 | 3.913 | 2 | 0.041 | 1.96 | 1.96 |
| Ba1–Sr1 | 3.843 | 2 | 0.038 | 2.04 | 1.81 |
| Sr1–Sr1 | 3.773 | 1 | 0.037 | 1.89 | 1.89 |
| Sr2–Sr2 | 3.812 | 1 | 0.036 | 1.91 | 1.91 |

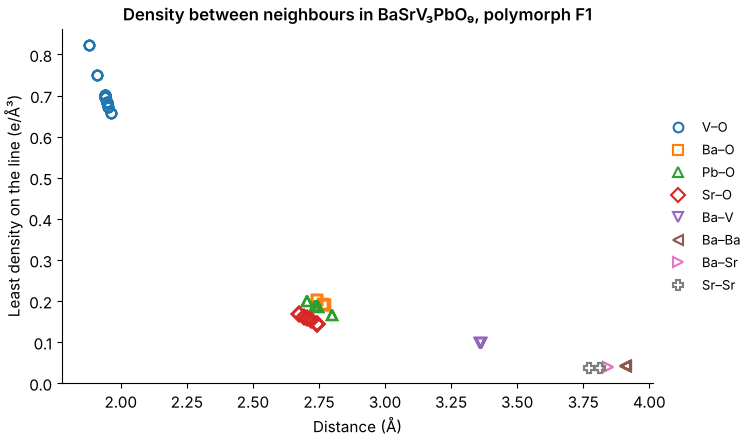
Ordering F1-131 (P4/mmm). The least electron density on the straight line between each pair of neighbours, against their distance.

This is the density in e/Å³ along the densest contact of each pair of elements, against the share of the way from the first atom to the second.

| Share | V–O, 1.88 Å | Ba–O, 2.74 Å | Pb–O, 2.71 Å | Sr–O, 2.67 Å | Ba–V, 3.36 Å | Ba–Ba, 3.91 Å | Ba–Sr, 3.84 Å | Sr–Sr, 3.77 Å |
| --- | --- | --- | --- | --- | --- | --- | --- | --- |
| 0.15 | 16.8 | 24.5 | 24.9 | 12.1 | 10.1 | 4.93 | 5.33 | 3.64 |
| 0.20 | 11.5 | 6.71 | 10.8 | 4.16 | 2.87 | 1.83 | 1.92 | 1.77 |
| 0.25 | 7.64 | 2.69 | 4.52 | 2.49 | 1.48 | 0.912 | 0.971 | 0.743 |
| 0.30 | 4.39 | 1.58 | 1.96 | 1.45 | 0.808 | 0.416 | 0.452 | 0.285 |
| 0.35 | 2.41 | 0.975 | 0.924 | 0.778 | 0.414 | 0.181 | 0.2 | 0.115 |
| 0.40 | 1.39 | 0.58 | 0.487 | 0.411 | 0.214 | 0.085 | 0.0936 | 0.0582 |
| 0.45 | 0.944 | 0.347 | 0.291 | 0.235 | 0.127 | 0.0502 | 0.0533 | 0.0409 |
| 0.50 | 0.823 | 0.232 | 0.21 | 0.172 | 0.1 | 0.0418 | 0.04 | 0.0372 |
| 0.55 | 0.916 | 0.203 | 0.204 | 0.182 | 0.102 | 0.0502 | 0.0396 | 0.0409 |
| 0.60 | 1.2 | 0.251 | 0.264 | 0.259 | 0.124 | 0.085 | 0.0534 | 0.0582 |
| 0.65 | 1.69 | 0.391 | 0.411 | 0.423 | 0.172 | 0.181 | 0.103 | 0.115 |
| 0.70 | 2.44 | 0.686 | 0.714 | 0.749 | 0.298 | 0.416 | 0.257 | 0.285 |
| 0.75 | 3.55 | 1.29 | 1.33 | 1.39 | 0.727 | 0.912 | 0.683 | 0.743 |
| 0.80 | 5.04 | 2.43 | 2.48 | 2.57 | 2.21 | 1.83 | 1.67 | 1.77 |
| 0.85 | 6.93 | 4.41 | 4.45 | 4.57 | 6.55 | 4.93 | 3.5 | 3.64 |

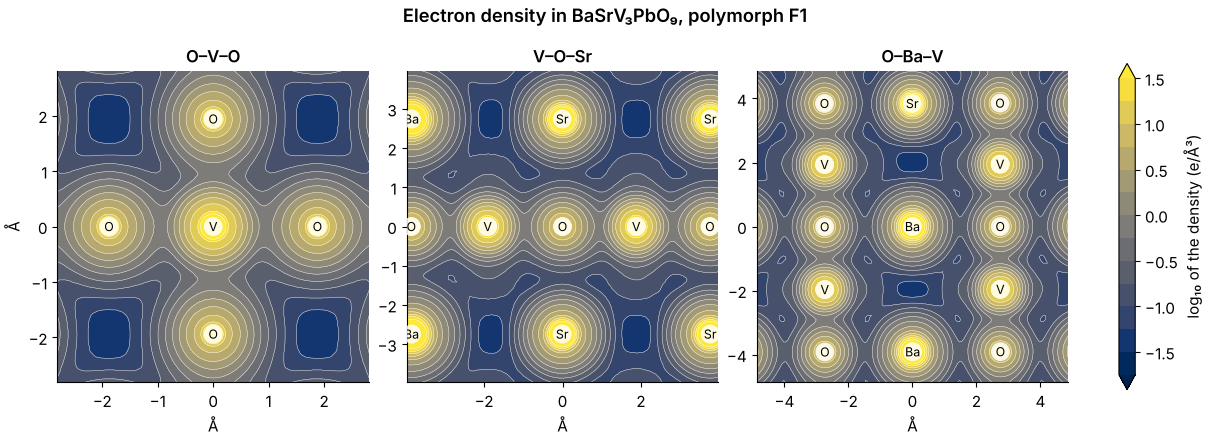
Ordering F1-131 (P4/mmm). The density of all electrons in planes through O–V–O, V–O–Sr and O–Ba–V, with contours a quarter of a decade apart. Atoms within 0.35 Å of a plane are labelled.

The electron localisation function, ELF, is near 1 where electrons pair, 0.5 in a uniform gas, and near 0 between closed shells. It was found from the smooth valence orbitals, as the mean of the two spins', on a grid of 36×36×140 points, so it is only qualitative near a nucleus, and means nothing inside the cores. These are its values along the same lines.

| Share | V–O | Ba–O | Pb–O | Sr–O | Ba–V | Ba–Ba | Ba–Sr | Sr–Sr |
| --- | --- | --- | --- | --- | --- | --- | --- | --- |
| 0.25 | 0.79 | 0.88 | 0.18 | 0.89 | 0.90 | 0.88 | 0.88 | 0.80 |
| 0.30 | 0.73 | 0.90 | 0.32 | 0.87 | 0.84 | 0.73 | 0.76 | 0.48 |
| 0.35 | 0.57 | 0.87 | 0.41 | 0.78 | 0.65 | 0.36 | 0.41 | 0.11 |
| 0.40 | 0.34 | 0.73 | 0.36 | 0.48 | 0.26 | 0.07 | 0.09 | 0.02 |
| 0.45 | 0.17 | 0.43 | 0.21 | 0.15 | 0.07 | 0.02 | 0.02 | 0.01 |
| 0.50 | 0.20 | 0.14 | 0.11 | 0.06 | 0.04 | 0.01 | 0.01 | 0.01 |
| 0.55 | 0.39 | 0.09 | 0.12 | 0.10 | 0.04 | 0.02 | 0.01 | 0.01 |
| 0.60 | 0.65 | 0.21 | 0.28 | 0.34 | 0.06 | 0.07 | 0.02 | 0.02 |
| 0.65 | 0.80 | 0.51 | 0.56 | 0.64 | 0.07 | 0.36 | 0.08 | 0.11 |
| 0.70 | 0.83 | 0.75 | 0.75 | 0.79 | 0.10 | 0.73 | 0.44 | 0.48 |
| 0.75 | 0.81 | 0.83 | 0.83 | 0.84 | 0.28 | 0.88 | 0.79 | 0.80 |

| Pair | Mean ELF where the density is least |
| --- | --- |
| V–O | 0.19 |
| Ba–O | 0.08 |
| Pb–O | 0.10 |
| Sr–O | 0.05 |
| Ba–V | 0.04 |
| Ba–Ba | 0.01 |
| Ba–Sr | 0.01 |
| Sr–Sr | 0.01 |

Its maxima above 0.6 that lie over 0.45 Å from every nucleus mark bonding pairs, lone pairs, or the closed outer shell of an anion or a cation. One this close to a heavy atom can lie inside its core. In a void with almost no density the function is unreliable. Those over 0.5 Å beyond the nearest atom's covalent radius aren't listed. This is the highest beside each site.

| Nearest site | ELF | Fractional position | Distance (Å) | Next nearest | Its distance (Å) |
| --- | --- | --- | --- | --- | --- |
| Ba2 | 0.90 | 0.500 0.500 0.550 | 0.79 | O5 | 2.27 |
| Ba1 | 0.90 | 0.611 0.417 0.236 | 0.81 | O1 | 2.09 |
| Sr2 | 0.89 | 0.111 0.944 0.079 | 0.69 | O2 | 2.16 |
| Sr1 | 0.89 | 0.389 0.556 0.921 | 0.68 | O2 | 2.16 |
| O1 | 0.85 | 0.194 0.194 0.857 | 0.61 | V1 | 2.04 |
| O4 | 0.85 | 0.500 0.889 0.250 | 0.61 | V2 | 1.99 |
| O6 | 0.84 | 0.500 0.889 0.586 | 0.61 | V2 | 2.01 |
| O7 | 0.84 | 0.833 0.194 0.007 | 0.57 | V4 | 1.92 |
| O2 | 0.84 | 0.500 0.889 0.921 | 0.61 | V4 | 1.92 |
| O3 | 0.84 | 0.194 0.194 0.350 | 0.60 | V2 | 2.03 |
| O5 | 0.84 | 0.222 0.806 0.479 | 0.59 | V3 | 1.92 |

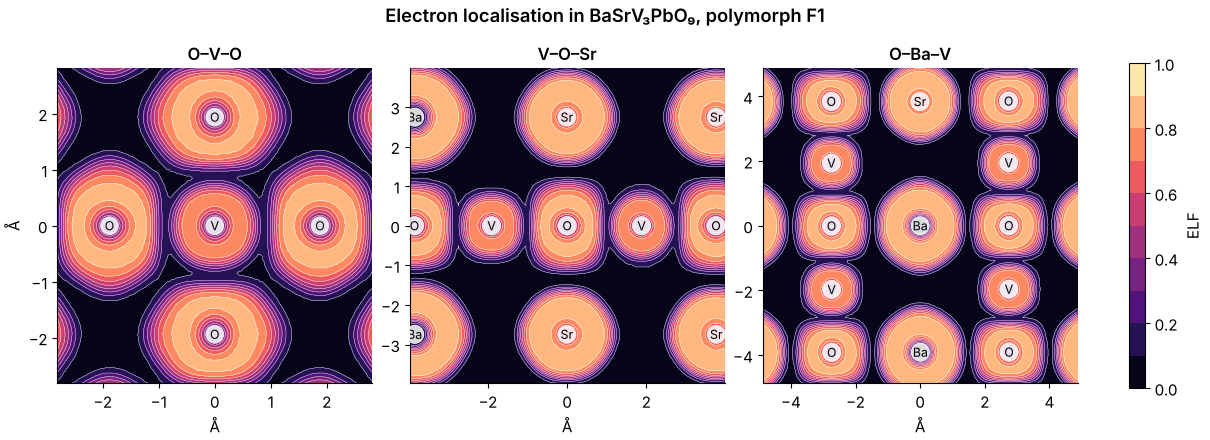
Ordering F1-131 (P4/mmm). The electron localisation function of the valence electrons in planes through O–V–O, V–O–Sr and O–Ba–V. Atoms within 0.35 Å of a plane are labelled, and values inside their cores mean nothing. Any specks or ragged edges where the density is low are numerical noise.

VASP averages an electron's electrostatic energy in the smooth density over a small sphere round each nucleus. Between atoms of one element, a lower energy tends to bind the core electrons more tightly. It isn't a core level, which also feels exchange and correlation, and the true shape of the atom's own shells inside its sphere. So calculated core levels can split by more or less. These are VASP's values in eV, with the atoms in order of atomic number.

```
 average (electrostatic) potential at core
       1-116.8675       2-117.0353       3-116.8675       4-116.9127       5-116.8256
       6-116.9127       7-116.8019       8-116.7985       9-116.8019      10-116.9127
      11-116.7985      12-116.9127      13-116.8675      14-116.8256      15-116.8675
      16-116.7067      17-117.0353      18-116.7067      19-116.8675      20-117.0353
      21-116.8675      22-116.9127      23-116.8256      24-116.9127      25-116.8019
      26-116.7985      27-116.8019      28-116.9127      29-116.7985      30-116.9127
      31-116.8675      32-116.8256      33-116.8675      34-116.7067      35-117.0353
      36-116.7067      37-101.1361      38-101.0522      39-100.9312      40-101.0522
      41-101.1361      42-101.2989      43-101.1361      44-101.0522      45-100.9312
      46-101.0522      47-101.1361      48-101.2989      49 -57.4299      50 -57.4299
      51 -57.3780      52 -57.3780      53 -83.5140      54 -83.4755      55 -83.4755
      56 -83.5140      57 -54.0929      58 -53.9784      59 -53.9784      60 -54.0929
```

| Site | Energy at the core (eV) | Below the element's mean (eV) | Madelung potential of the Bader charges (V) | Of the nominal charges (V) |
| --- | --- | --- | --- | --- |
| Ba1 | -83.514 | +0.02 | -14.56 | -19.35 |
| Ba2 | -83.475 | -0.02 | -14.84 | -18.58 |
| Sr1 | -57.430 | +0.03 | -15.07 | -21.75 |
| Sr2 | -57.378 | -0.03 | -15.19 | -21.85 |
| V1 | -101.136 | +0.03 | -26.25 | -46.65 |
| V2 | -101.052 | -0.05 | -26.33 | -44.95 |
| V3 | -100.931 | -0.17 | -26.58 | -44.67 |
| V4 | -101.299 | +0.20 | -26.68 | -48.29 |
| Pb1 | -54.093 | +0.06 | -14.16 | -19.67 |
| Pb2 | -53.978 | -0.06 | -14.60 | -19.07 |
| O1 | -116.868 | +0.01 | +14.65 | +23.34 |
| O2 | -117.035 | +0.18 | +15.10 | +22.95 |
| O3 | -116.913 | +0.05 | +14.03 | +24.86 |
| O4 | -116.826 | -0.03 | +14.29 | +24.21 |
| O5 | -116.802 | -0.06 | +13.84 | +25.15 |
| O6 | -116.799 | -0.06 | +13.94 | +24.97 |
| O7 | -116.707 | -0.15 | +15.21 | +22.11 |

The Madelung potentials are Ewald sums over point charges at the other nuclei. A higher one binds electrons more tightly, but it leaves out the atom's own charge and the shapes of its neighbours, so it need not follow small shifts. Their energy, E = ½ Σ qV, is -13.46 eV per atom with the Bader charges and -36.81 with the nominal ones.

### Means over the orderings

The weights are scaled to add to one: 0.702, 0.193 and 0.105. The spread is the weighted standard deviation.

| Element | Bader charge (e) | Spread between orderings (e) | Volume (Å³) |
| --- | --- | --- | --- |
| Ba | +1.558 | 0.000 | 19.20 |
| Sr | +1.621 | 0.001 | 14.97 |
| V | +2.192 | 0.002 | 6.78 |
| Pb | +1.456 | 0.002 | 17.83 |
| O | -1.246 | 0.001 | 11.34 |

| Pair | Distance (Å) | Least density (e/Å³) | Orderings that have it |
| --- | --- | --- | --- |
| V–O | 1.937 | 0.702 | F1-79 (P4mm), F1-491 (P4mm) and F1-131 (P4/mmm) |
| Ba–O | 2.765 | 0.193 | F1-79 (P4mm), F1-491 (P4mm) and F1-131 (P4/mmm) |
| Pb–O | 2.734 | 0.190 | F1-79 (P4mm), F1-491 (P4mm) and F1-131 (P4/mmm) |
| Sr–O | 2.714 | 0.154 | F1-79 (P4mm), F1-491 (P4mm) and F1-131 (P4/mmm) |
| Ba–V | 3.370 | 0.097 | F1-79 (P4mm), F1-491 (P4mm) and F1-131 (P4/mmm) |
| Ba–Pb | 3.873 | 0.045 | F1-79 (P4mm) and F1-491 (P4mm) |
| Ba–Ba | 3.887 | 0.042 | F1-79 (P4mm), F1-491 (P4mm) and F1-131 (P4/mmm) |
| Sr–Pb | 3.830 | 0.041 | F1-79 (P4mm) and F1-491 (P4mm) |
| Ba–Sr | 3.852 | 0.038 | F1-79 (P4mm), F1-491 (P4mm) and F1-131 (P4/mmm) |
| Sr–Sr | 3.805 | 0.036 | F1-79 (P4mm) and F1-131 (P4/mmm) |

